# Simulated properties of Ba2AuF7, polymorph S19

The nominal charges in Ba2AuF7 are Ba +2, Au +3 and F -1. A structure search gave the polymorphs and their orderings their names. “The learned potential” is the interatomic potential of that search. Our DFT code, like VASP, is a plane-wave DFT code. These logs supplement a report on the compound, whose other calculations supply the inputs that aren't derived here.

S19, an ordered state, as relaxed in r²SCAN+rVV10 with no U, in fractional coordinates:
P-1; a 4.398, b 9.689, c 11.752, α 86.0, β 80.2, γ 88.8
Ba 2i 0.961 0.653 0.100
Ba 2i 0.253 0.652 0.434
Ba 2i 0.409 0.348 0.233
Au 1d 0.500 0.000 0.000
Au 2i 0.862 0.999 0.329
F 1e 0.500 0.500 0.000
F 2i 0.882 0.059 0.903
F 2i 0.572 0.806 0.973
F 2i 0.046 0.627 0.881
F 2i 0.859 0.498 0.334
F 2i 0.557 0.063 0.235
F 2i 0.178 0.935 0.417
F 2i 0.798 0.806 0.308
F 2i 0.406 0.630 0.214
F 2i 0.303 0.369 0.453
F 2i 0.912 0.193 0.352
Ba has 10 F at 2.54–3.00 Å; Au has 4 F at 1.94 Å.
By those neighbours, the Ba polyhedra share corners, edges and faces with one another and form sheets; no two Au share an anion. All the bonds between cations and anions together form a three-dimensional network.

A calculation below may use another cell or other axes, or relax the structure again.

## Magnetism of Ba2AuF7, polymorph S19

These runs look for the magnetic ground state. They fix a Hubbard U, try several fillings of the open shells, and go on to compare spin orders where there are any to compare.

Starting structure, polymorph S19, as r²SCAN+rVV10 relaxed it
atoms  volume (Å³ an atom)
30     16.407

Our DFT code, linear response in r²SCAN+U, polymorph S19, in a first state, with U in = Au 4.0 eV, cell repeated 2×1×1
Crystal: 60 atoms, lattice volume = 984.438 Å³
Au (atom 27 and its equivalents): n₀ = 8.8556, χ₀ = -0.1182 eV⁻¹, χ = -0.0846 eV⁻¹, U = 3.362 eV
Au (atom 28 and its equivalents): n₀ = 8.8566, χ₀ = -0.1184 eV⁻¹, χ = -0.0846 eV⁻¹, U = 3.371 eV

U by element, polymorph S19. The U used comes from the state before the last search, as the mean over that element's sites, and the last column is how far it moves when recalculated in that search's lowest state
element  U used (eV)  from             change (eV)
Au       3.37         linear response  no usable value

Occupation-matrix control in r²SCAN+U, polymorph S19, Au with 8 electrons: 12 of 12 starts converged, and the lowest 12 end within 1 meV an ion of each other
above lowest (eV an ion)  gap (eV)  moments (μB)
0.0000                    2.53      Au |m| 0.00 to 0.00

Our DFT code, U-ramping in r²SCAN+U, polymorph S19 (some columns)
ramp step   1: up U = 0.0000 eV  F+E_penalty+E_count = -92312.04427013 eV  (n_scf = 20, accepted)
ramp step   2: up U = 0.2500 eV  F+E_penalty+E_count = -92311.79973893 eV  (n_scf = 8, accepted)
ramp step   3: up U = 0.5000 eV  F+E_penalty+E_count = -92311.55621976 eV  (n_scf = 8, accepted)
ramp step   4: up U = 1.0000 eV  F+E_penalty+E_count = -92311.07212505 eV  (n_scf = 9, accepted)
ramp step   5: up U = 1.5000 eV  F+E_penalty+E_count = -92310.59180576 eV  (n_scf = 9, accepted)
ramp step   6: up U = 2.2500 eV  F+E_penalty+E_count = -92309.87802993 eV  (n_scf = 9, accepted)
ramp step   7: up U = 3.0000 eV  F+E_penalty+E_count = -92309.17181022 eV  (n_scf = 9, accepted)
ramp step   8: up U = 3.3700 eV  F+E_penalty+E_count = -92308.82603283 eV  (n_scf = 9, accepted)

The routes to the ground state at that U, polymorph S19. Each is named for its start, which the run is free to leave. The fillings tried have the nominal charge's count of electrons, or one within an electron of it. Where none of them beat the state that the search began with, an element's lowest filling is that state's
route                          E (eV)        gap (eV)  moments (μB)
lowest of all                  -92308.82603  2.532     Au -0.00,+0.00,+0.00
each element's lowest filling  -92308.82603  2.533     Au +0.00,+0.00,+0.00
Our code's search              -92308.82603  2.532     Au +0.00,+0.00,+0.00
U-ramping                      -92308.82603  2.532     Au -0.00,+0.00,+0.00

### Limits

An order is the lowest only among the collinear ones that were tried, and on the one state of the open shells that they started from. Any temperature is for classical spins with fitted couplings. For an open f shell that isn't half filled, those leave out the shell's large anisotropy, and the temperature is no prediction.

## Thermal expansion and heat capacity of polymorph S19

The phonons here are calculated in the learned interatomic potential that was used for the structure search.

A harmonic crystal doesn't expand. A real one does because its frequencies change with strain, so that straining it can lower the phonons' free energy at the cost of some elastic energy. Two routes are taken. The first expands to first order about the static structure, which gives every direction. The second finds the least of the free energy over several volumes, which also gives the bulk modulus against temperature, but it keeps the static shape of the cell at each volume. Neither includes the change of frequency that the phonons' own amplitudes bring.

### Polymorph S19

The structure (P-1, 30 atoms) was taken from DFT and relaxed again in the learned potential, since phonons need a structure at rest in the forces that are used. Its volume went from 16.407 to 16.444 Å³ per atom, a change of 0.2%, and the furthest that an atom moved within the cell was 0.127 Å. The conventional cell is then a = 4.439, b = 9.729 and c = 11.625 Å, with α = 85.9°, β = 80.1° and γ = 88.6°.

The force constants come from moving each of the 30 atoms of the primitive cell by ±0.02 Å along three axes, in a supercell of 360 atoms whose shortest repeat is 18.5 Å. On a mesh of 14×6×6 wave vectors, which avoids Γ, the frequencies reach 19.22 THz and average 6.86 THz. As interpolated, the lowest is imaginary, at 0.38i THz, and the 0.06% of the modes that are imaginary or under 0.1 THz are left out of every sum.

The softest interpolated modes were calculated again in supercells that hold their wave vectors, which are given in the conventional cell's reciprocal axes.

| q | Atoms in the supercell | Lowest mode as interpolated (THz) | Calculated directly (THz) |
| --- | --- | --- | --- |
| (−1/31, −3/31, 8/31) | 930 | 0.39i | 0.40 |
| (1/8, 0, 3/8) | 240 | 0.33i | 0.39 |

The mesh's modes are spread as follows, per atom of the crystal. Each mode is divided among the elements by their shares of its kinetic energy.

| Frequency (THz) | All | F | Ba | Au |
| --- | --- | --- | --- | --- |
| 0.00 to 0.64 | 0.0172 | 0.0045 | 0.0078 | 0.0048 |
| 0.64 to 1.28 | 0.1456 | 0.0426 | 0.0441 | 0.0590 |
| 1.28 to 1.92 | 0.2275 | 0.0649 | 0.0928 | 0.0698 |
| 1.92 to 2.56 | 0.2601 | 0.0724 | 0.1232 | 0.0645 |
| 2.56 to 3.20 | 0.1963 | 0.0750 | 0.0997 | 0.0216 |
| 3.20 to 3.84 | 0.1132 | 0.0675 | 0.0408 | 0.0049 |
| 3.84 to 4.48 | 0.2087 | 0.1289 | 0.0761 | 0.0037 |
| 4.48 to 5.13 | 0.2271 | 0.1616 | 0.0633 | 0.0022 |
| 5.13 to 5.77 | 0.1459 | 0.1222 | 0.0224 | 0.0013 |
| 5.77 to 6.41 | 0.0649 | 0.0596 | 0.0042 | 0.0011 |
| 6.41 to 7.05 | 0.1722 | 0.1642 | 0.0045 | 0.0035 |
| 7.05 to 7.69 | 0.2067 | 0.1935 | 0.0025 | 0.0108 |
| 7.69 to 8.33 | 0.1015 | 0.0912 | 0.0008 | 0.0094 |
| 8.33 to 8.97 | 0.2464 | 0.2316 | 0.0067 | 0.0081 |
| 8.97 to 9.61 | 0.0803 | 0.0767 | 0.0034 | 0.0002 |
| 9.61 to 10.25 | 0.1266 | 0.1224 | 0.0039 | 0.0003 |
| 10.25 to 10.89 | 0.0581 | 0.0551 | 0.0028 | 0.0002 |
| 16.66 to 17.30 | 0.1000 | 0.0998 | 0.0000 | 0.0002 |
| 17.30 to 17.94 | 0.1087 | 0.1027 | 0.0000 | 0.0060 |
| 17.94 to 18.58 | 0.1663 | 0.1422 | 0.0001 | 0.0239 |
| 18.58 to 19.22 | 0.0250 | 0.0209 | 0.0000 | 0.0040 |

#### Heat capacity and entropy

With x = hν/kT, a mode adds k·x²eˣ/(eˣ − 1)² to the heat capacity, k[x/(eˣ − 1) − ln(1 − e⁻ˣ)] to the entropy, and hν/2 + kT ln(1 − e⁻ˣ) to the free energy. These are averaged over the mesh, and given per atom. The mean square frequency is 72.52 THz², which corresponds to a Debye temperature of (h/k)·√(5⟨ν²⟩/3) = 528 K.

| T (K) | Free energy (meV) | Energy (meV) | Entropy (k) | Cv (k) | Cv (J/(g K)) |
| --- | --- | --- | --- | --- | --- |
| 0 | 42.56 | 42.56 | 0.0000 | 0.0000 | 0.0000 |
| 30 | 42.36 | 42.97 | 0.2357 | 0.4447 | 0.0612 |
| 40 | 42.09 | 43.44 | 0.3921 | 0.6501 | 0.0894 |
| 50 | 41.68 | 44.09 | 0.5581 | 0.8432 | 0.1160 |
| 75 | 40.02 | 46.38 | 0.9835 | 1.2698 | 0.1746 |
| 100 | 37.46 | 49.50 | 1.3972 | 1.6072 | 0.2210 |
| 125 | 34.02 | 53.25 | 1.7847 | 1.8642 | 0.2564 |
| 150 | 29.79 | 57.48 | 2.1428 | 2.0611 | 0.2834 |
| 200 | 19.15 | 67.00 | 2.7765 | 2.3364 | 0.3213 |
| 250 | 5.99 | 77.48 | 3.3182 | 2.5133 | 0.3456 |
| 300 | −9.34 | 88.58 | 3.7876 | 2.6316 | 0.3619 |
| 350 | −26.56 | 100.10 | 4.1998 | 2.7134 | 0.3731 |
| 400 | −45.46 | 111.93 | 4.5661 | 2.7715 | 0.3811 |
| 450 | −65.86 | 123.97 | 4.8951 | 2.8141 | 0.3870 |
| 500 | −87.60 | 136.16 | 5.1934 | 2.8460 | 0.3914 |
| 600 | −134.67 | 160.89 | 5.7164 | 2.8896 | 0.3974 |
| 700 | −185.91 | 185.92 | 6.1641 | 2.9171 | 0.4012 |
| 800 | −240.75 | 211.14 | 6.5549 | 2.9354 | 0.4037 |
| 900 | −298.75 | 236.49 | 6.9014 | 2.9482 | 0.4054 |
| 1000 | −359.59 | 261.94 | 7.2125 | 2.9575 | 0.4067 |

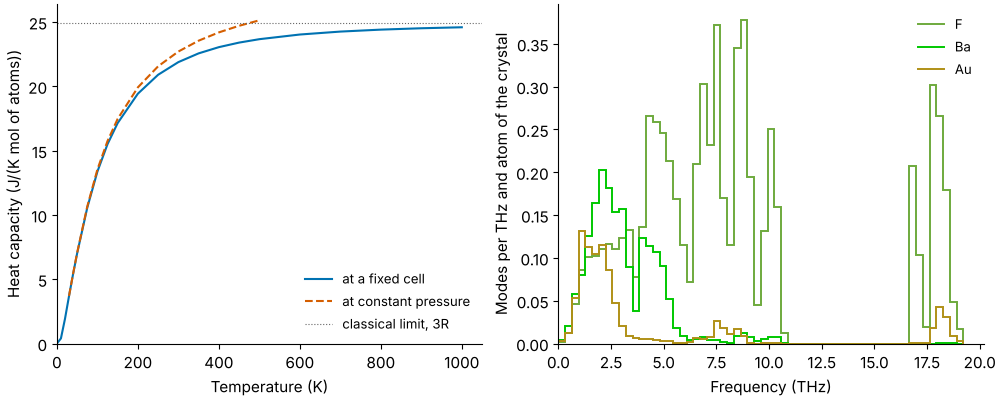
The lattice's heat capacity in S19 (left), and the density of the phonons from which it comes, divided among the elements by their shares of each mode's kinetic energy (right). The curve at constant pressure ends before the strain from warming passes 1.7% in the mean or 3% in one direction.

#### Stiffness

The cell was strained by ±0.6% in each of the six Voigt directions, with shears as engineering strains, and its atoms were relaxed each time. x, y and z are the Cartesian axes in which the conventional cell's unit vectors are a = (1.000, 0.000, −0.001), b = (0.024, 1.000, 0.000), c = (0.173, 0.068, 0.983). Stresses are in GPa, and positive in tension.

| Strain | xx | yy | zz | yz | xz | xy | Energy (meV/atom) | Largest shift (Å) |
| --- | --- | --- | --- | --- | --- | --- | --- | --- |
| +xx | 0.346 | 0.094 | 0.343 | 0.002 | 0.012 | −0.015 | 0.108 | 0.018 |
| −xx | −0.375 | −0.102 | −0.361 | −0.001 | −0.015 | 0.014 | 0.113 | 0.017 |
| +yy | 0.095 | 0.458 | 0.161 | 0.014 | 0.012 | −0.020 | 0.140 | 0.033 |
| −yy | −0.098 | −0.460 | −0.168 | −0.015 | −0.013 | 0.021 | 0.141 | 0.034 |
| +zz | 0.346 | 0.158 | 0.453 | 0.038 | −0.005 | 0.003 | 0.141 | 0.011 |
| −zz | −0.358 | −0.171 | −0.484 | −0.041 | 0.005 | −0.003 | 0.148 | 0.011 |
| +yz | 0.002 | 0.015 | 0.038 | 0.094 | −0.019 | 0.017 | 0.029 | 0.008 |
| −yz | −0.002 | −0.017 | −0.042 | −0.095 | 0.018 | −0.017 | 0.029 | 0.009 |
| +xz | 0.012 | 0.012 | −0.006 | −0.017 | 0.062 | −0.044 | 0.020 | 0.018 |
| −xz | −0.017 | −0.015 | 0.003 | 0.017 | −0.067 | 0.045 | 0.021 | 0.017 |
| +xy | −0.016 | −0.021 | 0.002 | 0.016 | −0.045 | 0.115 | 0.035 | 0.008 |
| −xy | 0.014 | 0.020 | −0.003 | −0.015 | 0.044 | −0.113 | 0.035 | 0.008 |

Each column of the stiffness is the difference between two such stresses over 0.012. So C₁₁ = (0.346 − (−0.375))/0.012 = 60.1 GPa. Making the matrix symmetric and giving it the relaxed structure's symmetry changes no entry by more than 0.2 GPa.

| C (GPa) | xx | yy | zz | yz | xz | xy |
| --- | --- | --- | --- | --- | --- | --- |
| xx | 60.1 | 16.2 | 58.6 | 0.3 | 2.3 | −2.5 |
| yy | 16.2 | 76.5 | 27.4 | 2.6 | 2.2 | −3.4 |
| zz | 58.6 | 27.4 | 78.1 | 6.6 | −0.8 | 0.4 |
| yz | 0.3 | 2.6 | 6.6 | 15.8 | −2.9 | 2.7 |
| xz | 2.3 | 2.2 | −0.8 | −2.9 | 10.8 | −7.4 |
| xy | −2.5 | −3.4 | 0.4 | 2.7 | −7.4 | 19.0 |

Its least eigenvalue is 6.1 GPa, so it resists every strain. Its inverse is the compliance S, and one over the sum of S's upper left nine entries is the static bulk modulus under even pressure, 39.8 GPa.

#### Grüneisen parameters

The force constants were calculated again in each of the twelve strained cells. A mode with eigenvector e and angular frequency ω then has γᵢ = −⟨e|∂D/∂εᵢ|e⟩/(2ω²) = −∂ln ω/∂εᵢ, where D is the dynamical matrix, and its volume parameter is the mean of γ along x, y and z. The optical modes at Γ are these. Modes within 0.005 THz share their mean. No separate long-range electric term is added to the phonons, so the splitting of longitudinal from transverse optical modes is missing at Γ and rough near it.

| Mode | THz | Mostly | γ xx | γ yy | γ zz | γ volume |
| --- | --- | --- | --- | --- | --- | --- |
| 4 | 0.96 | Au 42% | 1.28 | 3.81 | 4.12 | 3.07 |
| 5 | 1.05 | Ba 57% | 8.57 | 5.04 | 4.12 | 5.91 |
| 6 | 1.30 | Ba 41% | 0.03 | 2.51 | 2.99 | 1.85 |
| 7 | 1.34 | Au 50% | 0.60 | 3.41 | 2.53 | 2.18 |
| 8 | 1.40 | Au 59% | 2.26 | 3.77 | 1.37 | 2.47 |
| 9 | 1.50 | Au 44% | 2.08 | 3.11 | 1.97 | 2.39 |
| 10 | 1.50 | Ba 64% | 1.46 | 2.35 | 2.33 | 2.05 |
| 11 | 1.61 | Ba 54% | 1.46 | 2.76 | 2.92 | 2.38 |
| 12 | 1.83 | Au 70% | 2.24 | 1.75 | 3.54 | 2.51 |
| 13 | 1.94 | Au 49% | 1.75 | 1.83 | 2.97 | 2.19 |
| 14 | 1.95 | Ba 73% | 1.75 | 1.83 | 2.97 | 2.19 |
| 15 | 2.07 | Ba 75% | 1.89 | 1.64 | 1.23 | 1.59 |
| 16 | 2.09 | Ba 59% | 2.91 | 1.68 | 2.04 | 2.21 |
| 17 | 2.11 | Ba 79% | 0.71 | 0.01 | 1.35 | 0.69 |
| 18 | 2.39 | Ba 47% | 1.58 | 2.30 | 1.51 | 1.80 |
| 19 | 2.47 | Ba 50% | 1.34 | 1.23 | 2.27 | 1.61 |
| 20 | 2.56 | Ba 46% | 0.54 | 0.98 | 1.23 | 0.92 |
| 21 | 2.69 | Ba 67% | 2.08 | 2.22 | 1.89 | 2.06 |
| 22 | 2.80 | Ba 71% | 0.38 | 2.14 | 5.75 | 2.76 |
| 23 | 2.82 | Ba 54% | 1.00 | 2.88 | 2.29 | 2.06 |
| 24 | 3.10 | Ba 53% | −0.61 | 1.39 | 2.88 | 1.22 |
| 25 | 3.14 | Ba 47% | −0.55 | 0.97 | 5.18 | 1.87 |
| 26 | 3.29 | F 77% | 1.39 | 2.74 | 1.01 | 1.71 |
| 27 | 3.35 | F 71% | 1.91 | 2.39 | 1.19 | 1.83 |
| 28 | 4.03 | F 69% | 1.27 | 1.81 | 2.32 | 1.80 |
| 29 | 4.20 | Ba 61% | 1.85 | 2.26 | 1.54 | 1.88 |
| 30 | 4.22 | F 60% | 2.73 | 2.55 | 2.26 | 2.51 |
| 31 | 4.25 | Ba 57% | 0.91 | 2.52 | 0.95 | 1.46 |
| 32 | 4.29 | F 77% | 1.26 | 2.67 | 2.54 | 2.16 |
| 33 | 4.39 | F 76% | 2.04 | 1.55 | 1.72 | 1.77 |
| 34 | 4.43 | F 66% | 0.96 | 2.70 | 0.89 | 1.52 |
| 35 | 4.44 | F 80% | 1.55 | 0.56 | 5.70 | 2.61 |
| 36 | 4.60 | F 70% | 1.93 | 1.91 | 1.74 | 1.86 |
| 37 | 4.65 | F 75% | 3.04 | 0.87 | 2.23 | 2.05 |
| 38 | 4.77 | F 81% | 0.98 | 2.35 | 1.62 | 1.65 |
| 39 | 4.86 | F 91% | 2.70 | 2.77 | 2.22 | 2.56 |
| 40 | 4.95 | F 75% | −0.30 | 1.90 | −0.10 | 0.50 |
| 41 | 5.00 | F 83% | 1.47 | 0.88 | 1.69 | 1.35 |
| 42 | 5.06 | F 82% | 2.23 | 1.02 | 2.86 | 2.04 |
| 43 | 5.16 | F 87% | 2.12 | 1.22 | 2.04 | 1.80 |
| 44 | 5.40 | F 94% | −0.21 | 2.43 | −0.01 | 0.74 |
| 45 | 5.55 | F 96% | 2.07 | 2.62 | 1.84 | 2.18 |
| 46 | 5.68 | F 95% | −0.52 | 1.41 | −0.54 | 0.12 |
| 47 | 5.79 | F 93% | −0.28 | 1.30 | 0.01 | 0.34 |
| 48 | 5.88 | F 95% | −1.22 | 0.54 | −0.69 | −0.46 |
| 49 | 6.33 | F 93% | 0.36 | −0.04 | 0.45 | 0.26 |
| 50 | 6.45 | F 88% | 0.46 | 0.35 | 0.38 | 0.39 |
| 51 | 6.57 | F 88% | −0.28 | 0.82 | −0.10 | 0.15 |
| 52 | 6.60 | F 95% | 0.59 | 1.04 | 0.85 | 0.83 |
| 53 | 6.90 | F 97% | 0.90 | 0.35 | 1.22 | 0.82 |
| 54 | 6.90 | F 95% | 0.90 | 0.35 | 1.22 | 0.82 |
| 55 | 7.20 | F 98% | 0.50 | 0.53 | 0.48 | 0.50 |
| 56 | 7.30 | F 92% | 0.20 | 0.60 | 0.32 | 0.38 |
| 57 | 7.40 | F 87% | 0.42 | 0.61 | 0.61 | 0.55 |
| 58 | 7.50 | F 88% | 0.60 | 0.65 | 0.53 | 0.59 |
| 59 | 7.55 | F 94% | 0.70 | 0.90 | 0.51 | 0.71 |
| 60 | 7.58 | F 96% | 0.59 | 0.74 | 0.56 | 0.63 |
| 61 | 7.74 | F 95% | 0.53 | 0.75 | 0.82 | 0.70 |
| 62 | 7.91 | F 89% | 0.77 | 0.65 | 0.78 | 0.73 |
| 63 | 7.99 | F 91% | 0.64 | 0.55 | 0.74 | 0.64 |
| 64 | 8.38 | F 91% | 0.65 | 0.55 | 0.43 | 0.54 |
| 65 | 8.44 | F 94% | 2.87 | 0.46 | 2.70 | 2.01 |
| 66 | 8.56 | F 93% | 0.47 | 0.45 | 0.41 | 0.45 |
| 67 | 8.68 | F 94% | 2.74 | 0.51 | 2.35 | 1.87 |
| 68 | 8.77 | F 93% | 1.64 | 0.82 | 1.42 | 1.29 |
| 69 | 8.85 | F 94% | 1.80 | 0.79 | 1.59 | 1.39 |
| 70 | 8.90 | F 94% | 2.54 | 0.57 | 2.37 | 1.83 |
| 71 | 9.08 | F 96% | 1.91 | 0.19 | 2.32 | 1.47 |
| 72 | 9.30 | F 95% | 2.60 | 0.54 | 1.93 | 1.69 |
| 73 | 9.32 | F 96% | 1.76 | 0.24 | 2.13 | 1.38 |
| 74 | 9.35 | F 96% | 2.29 | 0.59 | 2.12 | 1.67 |
| 75 | 9.82 | F 98% | 2.17 | 0.52 | 1.86 | 1.51 |
| 76 | 9.83 | F 98% | 1.84 | 0.33 | 1.84 | 1.34 |
| 77 | 10.28 | F 93% | 1.95 | 0.46 | 1.83 | 1.41 |
| 78 | 10.40 | F 93% | 1.81 | 0.55 | 1.93 | 1.43 |
| 79 | 16.89 | F 100% | 0.02 | 0.33 | 0.11 | 0.16 |
| 80 | 16.90 | F 100% | 0.02 | 0.33 | 0.11 | 0.16 |
| 81 | 17.03 | F 100% | 0.01 | 0.25 | 0.22 | 0.16 |
| 82 | 17.66 | F 95% | −0.02 | 0.31 | 0.14 | 0.15 |
| 83 | 17.70 | F 96% | 0.00 | 0.40 | 0.13 | 0.18 |
| 84 | 17.78 | F 86% | 0.13 | 0.23 | 0.16 | 0.17 |
| 85 | 17.93 | F 96% | 0.00 | 0.50 | 0.23 | 0.24 |
| 86 | 18.13 | F 84% | 0.10 | 0.15 | 0.18 | 0.14 |
| 87 | 18.17 | F 86% | 0.05 | 0.75 | 0.19 | 0.33 |
| 88 | 18.24 | F 87% | 0.11 | 0.24 | 0.20 | 0.19 |
| 89 | 18.31 | F 84% | 0.05 | 0.75 | 0.21 | 0.34 |
| 90 | 18.69 | F 83% | 0.01 | 0.60 | 0.24 | 0.29 |

Over the whole mesh, with the branches numbered by frequency at each wave vector:

| Branch | Range (THz) | Mean γ | Its standard deviation | Heat capacity at 300 K (k) | Mostly |
| --- | --- | --- | --- | --- | --- |
| 1 | 0.38i to 0.95 | 5.16 | 3.66 | 0.947 | Ba 42% |
| 2 | 0.20 to 1.17 | 3.77 | 1.81 | 0.998 | Au 42% |
| 3 | 0.40 to 1.26 | 3.33 | 1.25 | 0.998 | Au 44% |
| 4 | 0.63 to 1.32 | 3.25 | 1.03 | 0.997 | Au 45% |
| 5 | 0.84 to 1.46 | 3.05 | 0.91 | 0.997 | Au 36% |
| 6 | 1.11 to 1.53 | 2.94 | 0.81 | 0.996 | Ba 38% |
| 7 | 1.19 to 1.68 | 2.91 | 0.78 | 0.996 | Ba 38% |
| 8 | 1.27 to 1.79 | 2.63 | 0.57 | 0.995 | Ba 38% |
| 9 | 1.39 to 1.87 | 2.49 | 0.45 | 0.994 | Ba 41% |
| 10 | 1.46 to 1.92 | 2.40 | 0.44 | 0.994 | Ba 42% |
| 11 | 1.52 to 1.99 | 2.37 | 0.47 | 0.993 | Ba 42% |
| 12 | 1.64 to 2.05 | 2.28 | 0.44 | 0.992 | Ba 45% |
| 13 | 1.74 to 2.11 | 2.19 | 0.46 | 0.992 | Ba 46% |
| 14 | 1.88 to 2.24 | 2.12 | 0.51 | 0.991 | Ba 49% |
| 15 | 1.93 to 2.30 | 2.10 | 0.50 | 0.990 | Ba 48% |
| 16 | 2.01 to 2.35 | 2.09 | 0.48 | 0.990 | Ba 48% |
| 17 | 2.14 to 2.43 | 2.10 | 0.49 | 0.989 | Ba 48% |
| 18 | 2.20 to 2.52 | 1.93 | 0.44 | 0.988 | Ba 51% |
| 19 | 2.28 to 2.60 | 1.92 | 0.43 | 0.987 | Ba 46% |
| 20 | 2.38 to 2.74 | 1.91 | 0.38 | 0.986 | Ba 48% |
| 21 | 2.48 to 2.88 | 1.96 | 0.42 | 0.985 | Ba 50% |
| 22 | 2.56 to 2.99 | 1.99 | 0.43 | 0.984 | Ba 51% |
| 23 | 2.58 to 3.07 | 1.99 | 0.37 | 0.983 | Ba 55% |
| 24 | 2.74 to 3.13 | 2.19 | 0.36 | 0.981 | Ba 55% |
| 25 | 2.87 to 3.29 | 2.25 | 0.36 | 0.980 | Ba 51% |
| 26 | 2.98 to 3.50 | 2.03 | 0.26 | 0.978 | F 57% |
| 27 | 3.11 to 3.67 | 2.04 | 0.26 | 0.976 | F 61% |
| 28 | 3.21 to 4.03 | 1.86 | 0.48 | 0.973 | F 51% |
| 29 | 3.31 to 4.16 | 1.90 | 0.33 | 0.972 | F 59% |
| 30 | 3.67 to 4.21 | 1.69 | 0.44 | 0.968 | F 57% |
| 31 | 3.89 to 4.30 | 1.71 | 0.46 | 0.965 | F 56% |
| 32 | 4.02 to 4.36 | 1.67 | 0.43 | 0.964 | F 60% |
| 33 | 4.14 to 4.43 | 1.71 | 0.40 | 0.962 | F 64% |
| 34 | 4.21 to 4.58 | 1.69 | 0.32 | 0.960 | F 67% |
| 35 | 4.22 to 4.62 | 1.81 | 0.32 | 0.959 | F 74% |
| 36 | 4.38 to 4.66 | 1.76 | 0.35 | 0.958 | F 73% |
| 37 | 4.43 to 4.82 | 1.73 | 0.35 | 0.956 | F 72% |
| 38 | 4.55 to 4.90 | 1.47 | 0.35 | 0.954 | F 67% |
| 39 | 4.64 to 4.97 | 1.44 | 0.36 | 0.952 | F 69% |
| 40 | 4.68 to 5.10 | 1.37 | 0.38 | 0.951 | F 73% |
| 41 | 4.82 to 5.17 | 1.10 | 0.35 | 0.949 | F 71% |
| 42 | 4.91 to 5.32 | 1.24 | 0.41 | 0.947 | F 77% |
| 43 | 5.03 to 5.43 | 1.20 | 0.36 | 0.944 | F 77% |
| 44 | 5.14 to 5.48 | 1.22 | 0.40 | 0.942 | F 79% |
| 45 | 5.19 to 5.69 | 1.16 | 0.46 | 0.939 | F 85% |
| 46 | 5.39 to 5.84 | 0.62 | 0.28 | 0.935 | F 90% |
| 47 | 5.61 to 6.13 | 0.33 | 0.40 | 0.931 | F 90% |
| 48 | 5.88 to 6.53 | 0.19 | 0.30 | 0.924 | F 92% |
| 49 | 6.22 to 6.73 | 0.74 | 0.26 | 0.915 | F 95% |
| 50 | 6.36 to 6.80 | 0.71 | 0.17 | 0.911 | F 95% |
| 51 | 6.48 to 6.87 | 0.85 | 0.15 | 0.908 | F 95% |
| 52 | 6.63 to 7.03 | 0.83 | 0.13 | 0.905 | F 95% |
| 53 | 6.71 to 7.09 | 0.88 | 0.11 | 0.903 | F 96% |
| 54 | 6.85 to 7.20 | 0.87 | 0.18 | 0.901 | F 96% |
| 55 | 7.14 to 7.27 | 0.49 | 0.09 | 0.896 | F 97% |
| 56 | 7.21 to 7.42 | 0.45 | 0.11 | 0.893 | F 92% |
| 57 | 7.39 to 7.48 | 0.61 | 0.04 | 0.890 | F 93% |
| 58 | 7.44 to 7.55 | 0.65 | 0.04 | 0.888 | F 95% |
| 59 | 7.51 to 7.66 | 0.60 | 0.05 | 0.885 | F 91% |
| 60 | 7.57 to 7.76 | 0.62 | 0.05 | 0.883 | F 91% |
| 61 | 7.71 to 8.02 | 0.70 | 0.06 | 0.878 | F 90% |
| 62 | 7.91 to 8.07 | 0.73 | 0.04 | 0.874 | F 89% |
| 63 | 8.00 to 8.38 | 0.86 | 0.24 | 0.867 | F 91% |
| 64 | 8.34 to 8.45 | 0.91 | 0.37 | 0.863 | F 92% |
| 65 | 8.41 to 8.60 | 1.46 | 0.40 | 0.859 | F 94% |
| 66 | 8.46 to 8.69 | 1.38 | 0.38 | 0.857 | F 94% |
| 67 | 8.60 to 8.83 | 1.47 | 0.29 | 0.854 | F 95% |
| 68 | 8.67 to 8.89 | 1.25 | 0.27 | 0.851 | F 94% |
| 69 | 8.73 to 9.02 | 1.29 | 0.39 | 0.850 | F 95% |
| 70 | 8.77 to 9.11 | 1.49 | 0.28 | 0.847 | F 95% |
| 71 | 8.88 to 9.18 | 1.61 | 0.08 | 0.843 | F 96% |
| 72 | 8.97 to 9.29 | 1.63 | 0.06 | 0.840 | F 96% |
| 73 | 9.28 to 9.99 | 1.42 | 0.09 | 0.821 | F 96% |
| 74 | 9.36 to 10.08 | 1.42 | 0.08 | 0.816 | F 96% |
| 75 | 9.71 to 10.20 | 1.39 | 0.07 | 0.811 | F 97% |
| 76 | 9.81 to 10.28 | 1.34 | 0.06 | 0.807 | F 97% |
| 77 | 9.89 to 10.60 | 1.34 | 0.07 | 0.802 | F 95% |
| 78 | 10.25 to 10.73 | 1.29 | 0.10 | 0.796 | F 94% |
| 79 | 16.87 to 16.93 | 0.18 | 0.02 | 0.562 | F 100% |
| 80 | 16.89 to 16.95 | 0.20 | 0.03 | 0.561 | F 100% |
| 81 | 17.02 to 17.12 | 0.17 | 0.01 | 0.556 | F 100% |
| 82 | 17.59 to 17.68 | 0.15 | 0.01 | 0.536 | F 96% |
| 83 | 17.65 to 17.85 | 0.18 | 0.02 | 0.532 | F 97% |
| 84 | 17.77 to 17.97 | 0.17 | 0.02 | 0.528 | F 92% |
| 85 | 17.84 to 18.05 | 0.18 | 0.04 | 0.524 | F 88% |
| 86 | 18.02 to 18.22 | 0.28 | 0.05 | 0.519 | F 86% |
| 87 | 18.07 to 18.37 | 0.26 | 0.04 | 0.516 | F 86% |
| 88 | 18.16 to 18.55 | 0.23 | 0.04 | 0.512 | F 85% |
| 89 | 18.23 to 18.81 | 0.24 | 0.06 | 0.507 | F 85% |
| 90 | 18.41 to 19.22 | 0.27 | 0.04 | 0.499 | F 84% |

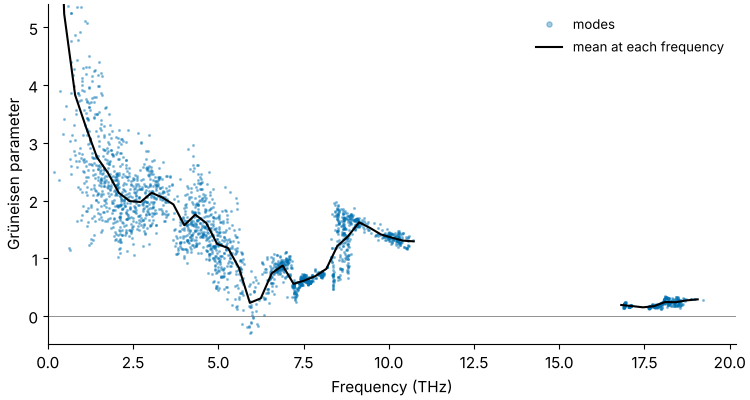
The volume Grüneisen parameters of 2,500 modes of S19 picked at random from the mesh, of which 18 lie outside the plot. A positive one softens as the crystal swells. Modes with a negative one hold 0.7% of the heat capacity at 300 K.

#### Expansion to first order

Warming at a fixed cell builds up a thermal pressure, positive in compression, whose slope with temperature is Σ c·γᵢ/V over the modes, where c is a mode's heat capacity. Letting the cell yield turns that into α = S·Σ c·γ/V. At 300 K, Cv = 2.6316 k per atom and V = 16.444 Å³ per atom, so Cv/V = 2.2095 MPa/K.

| Direction | γ, weighted by heat capacity | Thermal pressure's slope (MPa/K) | α (10⁻⁶/K) |
| --- | --- | --- | --- |
| xx | 1.298 | 2.869 | −10.85 |
| yy | 1.524 | 3.367 | 27.94 |
| zz | 1.831 | 4.046 | 51.67 |
| yz | 0.054 | 0.119 | −14.93 |
| xz | 0.123 | 0.273 | 28.23 |
| xy | −0.053 | −0.117 | 9.46 |

The first three add up to a volume coefficient of 68.8×10⁻⁶/K, and the shears are engineering strains. The tensor's principal values are −14.8, 27.4, 56.1×10⁻⁶/K. Zero-point motion alone swells the static cell by 0.82% in volume. The heat capacity at constant pressure adds T·V·α·C·α, which is 0.0989 k per atom at 300 K.

| T (K) | γ = αBV/Cv | α along a (10⁻⁶/K) | along b | along c | α volume | Volume over the static one (%) | Cp (J/(K mol of atoms)) |
| --- | --- | --- | --- | --- | --- | --- | --- |
| 30 | 2.008 | −12.27 | 8.67 | 24.57 | 18.83 | 0.848 | 3.707 |
| 40 | 1.849 | −16.32 | 11.52 | 32.29 | 25.34 | 0.870 | 5.426 |
| 50 | 1.739 | −18.76 | 14.03 | 37.80 | 30.90 | 0.898 | 7.049 |
| 75 | 1.561 | −20.32 | 18.79 | 45.51 | 41.78 | 0.990 | 10.652 |
| 100 | 1.463 | −18.94 | 21.80 | 48.93 | 49.56 | 1.105 | 13.528 |
| 125 | 1.403 | −17.00 | 23.73 | 50.64 | 55.13 | 1.236 | 15.743 |
| 150 | 1.361 | −15.29 | 25.02 | 51.61 | 59.11 | 1.379 | 17.461 |
| 200 | 1.303 | −12.96 | 26.63 | 52.67 | 64.14 | 1.688 | 19.916 |
| 250 | 1.265 | −11.64 | 27.56 | 53.25 | 67.01 | 2.017 | 21.554 |
| 300 | 1.240 | −10.87 | 28.15 | 53.60 | 68.76 | 2.357 | 22.703 |
| 350 | 1.222 | −10.39 | 28.55 | 53.84 | 69.90 | 2.704 | 23.546 |
| 400 | 1.210 | −10.08 | 28.83 | 54.00 | 70.67 | 3.055 | 24.191 |
| 450 | 1.201 | −9.87 | 29.03 | 54.12 | 71.22 | 3.410 | 24.705 |
| 500 | 1.194 | −9.71 | 29.18 | 54.21 | 71.63 | 3.767 | 25.129 |

Under 30 K the mesh is too coarse for the few modes that count. By 600 K the strain from warming has passed 1.7% in the mean or 3% in one direction, and a theory of first order gives no value.

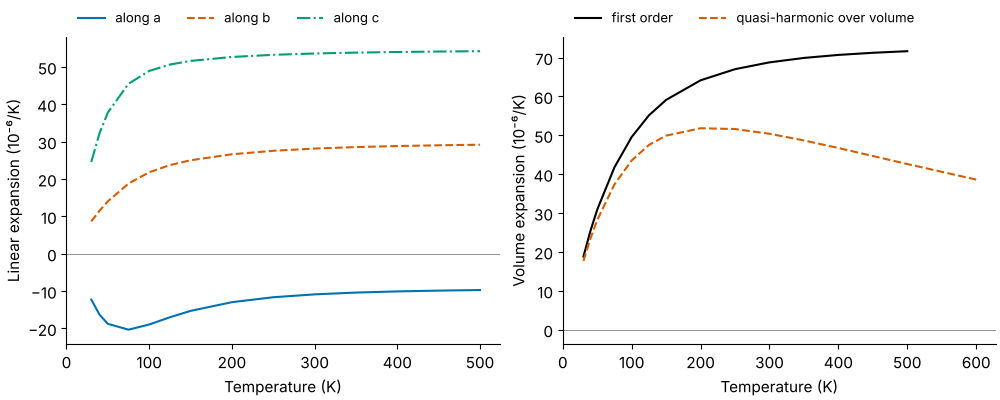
The coefficients of thermal expansion of S19, along the conventional cell's axes to first order (left) and of its volume (right). The first-order curves end before the strain from warming passes 1.7% in the mean or 3% in one direction. The quasi-harmonic curve ends where its least free energy leaves the volumes in the fit, or at 1,000 K.

#### The quasi-harmonic approximation over volume

At each of these volumes the cell's shape and the atoms were relaxed in the static potential, and the phonons were calculated again. Energies are in meV per atom, the static one being measured from the static minimum.

| Change (%) | Volume (Å³/atom) | Static energy | Static pressure (GPa) | Lowest mode (THz) | Mean (THz) | Phonons' free energy at 0 K | 300 K | 600 K | 900 K | In the fit |
| --- | --- | --- | --- | --- | --- | --- | --- | --- | --- | --- |
| −3.5 | 15.869 | 2.88 | 1.699 | 0.34i | 7.089 | 43.97 | −5.10 | −126.59 | −286.74 | yes |
| −2.0 | 16.115 | 0.89 | 0.901 | 0.36i | 6.984 | 43.33 | −7.00 | −130.21 | −292.12 | yes |
| −1.0 | 16.280 | 0.21 | 0.427 | 0.37i | 6.920 | 42.93 | −8.18 | −132.46 | −295.46 | yes |
| 0.0 | 16.444 | 0.00 | 0.000 | 0.38i | 6.860 | 42.56 | −9.34 | −134.67 | −298.75 | yes |
| 1.0 | 16.609 | 0.20 | −0.386 | 0.37i | 6.809 | 42.24 | −10.19 | −136.29 | −301.15 | yes |
| 2.0 | 16.773 | 0.78 | −0.744 | 0.37i | 6.762 | 41.95 | −10.97 | −137.77 | −303.35 | yes |
| 3.5 | 17.020 | 2.30 | −1.216 | 0.36i | 6.695 | 41.54 | −12.16 | −140.04 | −306.73 | yes |
| 5.0 | 17.266 | 4.52 | −1.656 | 0.47i | 6.630 | 41.13 | −12.92 | −141.18 | −308.17 | no |
| 7.0 | 17.595 | 8.48 | −2.192 | 0.77i | 6.537 | 40.57 | −13.85 | −142.53 | −309.84 | no |
| 9.5 | 18.006 | 14.89 | −2.816 | 1.05i | 6.438 | 39.98 | −15.06 | −144.55 | −312.61 | no |

Modes that are imaginary or under 0.1 THz are left out of the sums, and take their entropy with them. So the fit uses the longest run of volumes round the static one in which a real lowest mode keeps a third of its frequency, the share that is left out changes by under 0.05%, the cell relaxed, and the results lie on smooth curves.

The static energy is fitted by a third-order Birch–Murnaghan curve, which gives the calculated pressures within 0.01 GPa, and the phonons' free energy by a parabola, which misses it at 300 K by at most 0.091 meV per atom. Their sum F is least at the equilibrium volume. There B = V·∂²F/∂V², α = (∂s/∂V)/B with s the entropy, and Cp = Cv + T·V·B·α².

| T (K) | Volume (Å³/atom) | B (GPa) | α volume (10⁻⁶/K) | The same to first order | Cp (J/(K mol of atoms)) |
| --- | --- | --- | --- | --- | --- |
| 0 | 16.5754 | 41.2 | 0.0 | 0.0 | 0.000 |
| 50 | 16.5869 | 41.4 | 28.2 | 30.9 | 7.106 |
| 75 | 16.6004 | 41.6 | 37.4 | 41.8 | 10.698 |
| 100 | 16.6174 | 41.8 | 43.5 | 49.6 | 13.546 |
| 125 | 16.6364 | 42.1 | 47.5 | 55.1 | 15.723 |
| 150 | 16.6568 | 42.4 | 49.9 | 59.1 | 17.395 |
| 200 | 16.6994 | 43.0 | 51.8 | 64.1 | 19.745 |
| 250 | 16.7426 | 43.7 | 51.6 | 67.0 | 21.265 |
| 300 | 16.7854 | 44.4 | 50.4 | 68.8 | 22.287 |
| 350 | 16.8272 | 45.2 | 48.7 | 69.9 | 22.996 |
| 400 | 16.8672 | 46.1 | 46.7 | 70.7 | 23.501 |
| 450 | 16.9060 | 47.0 | 44.7 | 71.2 | 23.870 |
| 500 | 16.9429 | 47.9 | 42.6 | 71.6 | 24.145 |
| 600 | 17.0116 | 50.0 | 38.6 | none | 24.515 |

By 700 K the least free energy has left the volumes in the fit, and no value is given.

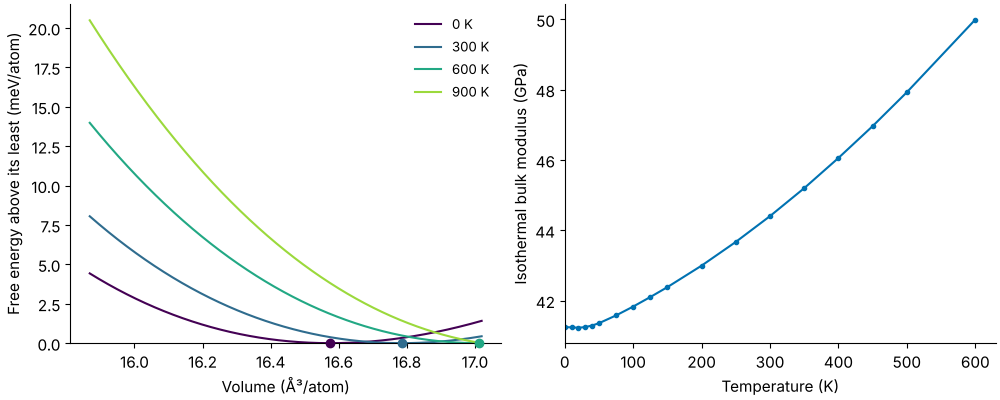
The fitted quasi-harmonic free energy of S19 against volume, each curve measured from its own lowest value, with a dot on each minimum that lies inside the range (left). The bulk modulus is the curvature at the minimum (right).

#### Error bars

The first-order calculation was repeated with a supercell of 180 atoms, a mesh of 10×4×4 and strains of ±1.0%. Its lowest mode is 0.66i THz. At 300 K the two runs give the following.

| Run | α along a (10⁻⁶/K) | along b | along c | α volume | γ = αBV/Cv | Static B (GPa) | Cp (J/(K mol of atoms)) | Entropy (J/(K mol of atoms)) |
| --- | --- | --- | --- | --- | --- | --- | --- | --- |
| Main | −10.87 | 28.15 | 53.60 | 68.76 | 1.24 | 39.84 | 22.70 | 31.49 |
| Repeated | −1.97 | 31.60 | 47.83 | 73.41 | 1.34 | 40.34 | 22.69 | 31.36 |

The fit over volume was repeated without an outer volume.

| Fit | B (GPa) | α volume (10⁻⁶/K) |
| --- | --- | --- |
| All volumes | 44.40 | 50.39 |
| Without the smallest | 44.88 | 49.70 |
| Without the largest | 45.73 | 46.11 |

| Value | Source | Arithmetic | Change |
| --- | --- | --- | --- |
| Volume expansion, first order (10⁻⁶/K) | supercell, mesh and strain | 73.41 − 68.76 | 4.65 |
| Volume expansion, first order (10⁻⁶/K) | the two theories | 50.39 − 68.76 | −18.37 |
| Volume expansion, quasi-harmonic over volume (10⁻⁶/K) | the two theories | 68.76 − 50.39 | 18.37 |
| Volume expansion, quasi-harmonic over volume (10⁻⁶/K) | the fit's range | 46.11 − 50.39 | −4.28 |
| Grüneisen parameter, αBV/Cv | supercell, mesh and strain | 1.34 − 1.24 | 0.10 |
| Grüneisen parameter, αBV/Cv | the two theories | −18.37 × 0.0180, which is BV/Cv in 10⁶ K | −0.33 |
| Cp (J/(K mol of atoms)) | supercell, mesh and strain | 22.69 − 22.70 | −0.01 |
| Cp (J/(K mol of atoms)) | the expansion's bar | 2 × 18.95/98.36 × 0.82, which is Cp − Cv; 98.36 is the sum of the principal expansions without their signs | 0.32 |
| Vibrational entropy (J/(K mol of atoms)) | supercell, mesh and strain | 31.36 − 31.49 | −0.13 |
| Static bulk modulus (GPa) | supercell, mesh and strain | 40.34 − 39.84 | 0.50 |
| Bulk modulus, quasi-harmonic over volume (GPa) | the fit's range | 45.73 − 44.40 | 1.33 |

A value's bar is the root of the sum of the squares of its changes, and at least one in the last place that is printed.

### The polymorph's values

| At 300 K | Value | Error bar | The bar covers |
| --- | --- | --- | --- |
| Volume expansion, first order (10⁻⁶/K) | 68.8 | ±18.9 | supercell, mesh and strain; the two theories |
| Volume expansion, quasi-harmonic over volume (10⁻⁶/K) | 50.4 | ±18.9 | the two theories; the fit's range |
| Grüneisen parameter, αBV/Cv | 1.24 | ±0.34 | supercell, mesh and strain; the two theories |
| Cp (J/(K mol of atoms)) | 22.70 | ±0.32 | supercell, mesh and strain; the expansion's bar |
| Vibrational entropy (J/(K mol of atoms)) | 31.49 | ±0.13 | supercell, mesh and strain |
| Static bulk modulus (GPa) | 39.8 | ±0.5 | supercell, mesh and strain |
| Bulk modulus, quasi-harmonic over volume (GPa) | 44.4 | ±1.3 | the fit's range |
| Cp (J/(g K)) | 0.376 | ±0.005 | supercell, mesh and strain; the expansion's bar |
| Debye temperature of the hot limit, from the mean square frequency (K) | 528 | not calculated | nothing |

The linear expansion of S19 at 300 K, to first order and in 10⁻⁶/K, is:

| Run | Along a | Along b | Along c | Least principal value | Middle | Greatest |
| --- | --- | --- | --- | --- | --- | --- |
| Main | −10.9 | 28.2 | 53.6 | −14.8 | 27.4 | 56.1 |
| Repeated with other settings | −2.0 | 31.6 | 47.8 | −10.0 | 34.0 | 49.4 |

As a test, six supercells were drawn from the harmonic phonons' own distribution of displacements, with zero-point motion. This is the rms force that the harmonic constants miss in them, as a share of the whole, at the first of 100, 300 and 600 K where it passes 40%. A large share need not shift an element's mean frequency much.

| T (K) | All atoms of S19 | F | Ba | Au |
| --- | --- | --- | --- | --- |
| 300 | 32% | 34% | 42% | 22% |
| 600 | 57% | 58% | 71% | 33% |

No bar covers anharmonicity beyond the quasi-harmonic level or the functional's error. With the force constants interpolated between the supercell's own wave vectors, S19 has imaginary modes down to 0.39i THz, which are left out of any sum that meets them. At q = (−1/31, −3/31, 8/31) in the conventional cell's reciprocal axes, interpolation gives 0.39i THz, and a supercell that holds that wave vector gives 0.40 THz. So that mode is an artefact of the interpolation. False softness tends to overstate the atoms' thermal motion, and makes other values that hang on the lowest modes less sure. In S19 57% of the rms force at 600 K isn't harmonic, so its values at that temperature and above are rough. For Ba in S19 42% of the rms force isn't harmonic at 300 K, so that element's motion is rough from there. No separate long-range electric term is added to the phonons, so the splitting of longitudinal from transverse optical modes is missing at Γ and rough near it. Values above room temperature assume that the phase survives.

The quasi-harmonic bulk modulus rises on warming here, which is suspect. The scan over volume keeps the shape of least static energy at each volume, and not that of least free energy. In another structure, where that was tested by freeing all six strains, it had left the expansion above 300 K too low. So the quasi-harmonic values are rough, most of all when hot.

## Thermal conductivity of the lattice of polymorph S19

The phonons here are calculated in the learned interatomic potential that was used for the structure search.

Phonons carry heat in two ways. Each mode travels as a particle until it is scattered, which gives κ = Σ c·v·v·τ/V from its heat capacity c, group velocity v and lifetime τ. Where branches lie closer together than their widths, heat also passes between them like a wave. That second part, the coherence, comes from the terms of the Green–Kubo formula that join two different branches at one wave vector, each weighted by a Lorentzian of their difference in frequency with the sum of their widths. It is negligible in simple crystals, but its share grows with temperature, and it can dominate in large or soft cells. Both need the modes' widths, and so the cubic part of the energy.

### Polymorph S19

The structure (30 atoms in the primitive cell) is at rest in the potential, and its harmonic constants come from a supercell of 360 atoms.

#### How anharmonic it is

Six supercells were drawn at each temperature from the harmonic phonons' own distribution of displacements, with zero-point motion and without modes under 0.3 THz. The measure is the rms of the force that the harmonic constants miss, over the rms of the whole force. Perturbation theory is taken here to be rough where that passes 0.4.

| T (K) | All atoms | F | Ba | Au |
| --- | --- | --- | --- | --- |
| 100 | 0.189 | 0.193 | 0.257 | 0.170 |
| 300 | 0.320 | 0.344 | 0.424 | 0.223 |
| 600 | 0.566 | 0.578 | 0.712 | 0.330 |

#### Third-order force constants

Each atom of the primitive cell was moved by ±0.03 Å along each axis, together with each atom within 5.53 Å of it, in a supercell of 120 atoms. That took 50,832 supercells. From the force F on a third atom, Φ = −[F(+,+) − F(+,−) − F(−,+) + F(−,−)]/(4h²), where h is the step. The constants were kept for the 34,104 ordered sets of three atoms, the first in the primitive cell, that all lie within that range of one another. They should not depend on the order of the three, and averaging over the orders changed them by 0.42%. They should also sum to zero over any one atom, since moving the whole crystal costs nothing. The cut-off breaks that rule slightly, and restoring it changed them by 0.63%.

#### Widths

A mode decays into two others, or merges with one, at a rate given by the golden rule, and its width is that rate over 2π. The sum runs over a mesh of 200 wave vectors, of which 102 are distinct, with tetrahedra for the conservation of energy. Natural isotopes add a width that doesn't depend on temperature. Widths here are full widths in THz, and a lifetime is τ = 1/(2π × width). These are the optical modes at Γ. The rule fails for a mode that is wider than its frequency, and overstates the isotopes' width in a flat branch. No separate long-range electric term is added to the phonons, so the splitting of longitudinal from transverse optical modes is missing at Γ and rough near it.

| Mode | THz | Width at 100 K | 300 K | 600 K | From isotopes | Lifetime at 300 K (ps) |
| --- | --- | --- | --- | --- | --- | --- |
| 4 | 0.96 | 0.0555 | 0.1779 | 0.3584 | 0.0000 | 0.895 |
| 5 | 1.05 | 0.0781 | 0.2507 | 0.5051 | 0.0000 | 0.635 |
| 6 | 1.30 | 0.0352 | 0.1141 | 0.2303 | 0.0000 | 1.39 |
| 7 | 1.34 | 0.0549 | 0.1761 | 0.3548 | 0.0000 | 0.904 |
| 8 | 1.40 | 0.0340 | 0.1103 | 0.2227 | 0.0000 | 1.44 |
| 9 | 1.50 | 0.0312 | 0.1034 | 0.2094 | 0.0000 | 1.54 |
| 10 | 1.50 | 0.0715 | 0.2337 | 0.4721 | 0.0000 | 0.681 |
| 11 | 1.61 | 0.0433 | 0.1410 | 0.2847 | 0.0000 | 1.13 |
| 12 | 1.83 | 0.0304 | 0.1000 | 0.2020 | 0.0000 | 1.59 |
| 13 | 1.94 | 0.0647 | 0.2072 | 0.4177 | 0.0000 | 0.768 |
| 14 | 1.95 | 0.0833 | 0.2684 | 0.5417 | 0.0001 | 0.593 |
| 15 | 2.07 | 0.0801 | 0.2602 | 0.5254 | 0.0001 | 0.611 |
| 16 | 2.09 | 0.0810 | 0.2608 | 0.5260 | 0.0001 | 0.610 |
| 17 | 2.11 | 0.0650 | 0.2119 | 0.4283 | 0.0001 | 0.751 |
| 18 | 2.39 | 0.0903 | 0.2856 | 0.5747 | 0.0001 | 0.557 |
| 19 | 2.47 | 0.0799 | 0.2541 | 0.5119 | 0.0001 | 0.626 |
| 20 | 2.56 | 0.0609 | 0.1953 | 0.3936 | 0.0001 | 0.815 |
| 21 | 2.69 | 0.0998 | 0.3183 | 0.6415 | 0.0001 | 0.500 |
| 22 | 2.80 | 0.1660 | 0.5301 | 1.0682 | 0.0001 | 0.300 |
| 23 | 2.82 | 0.0937 | 0.3038 | 0.6138 | 0.0001 | 0.524 |
| 24 | 3.10 | 0.1851 | 0.5800 | 1.1664 | 0.0001 | 0.274 |
| 25 | 3.14 | 0.2014 | 0.6390 | 1.2873 | 0.0001 | 0.249 |
| 26 | 3.29 | 0.1051 | 0.3343 | 0.6738 | 0.0000 | 0.476 |
| 27 | 3.35 | 0.1409 | 0.4430 | 0.8915 | 0.0001 | 0.359 |
| 28 | 4.03 | 0.1439 | 0.4466 | 0.8981 | 0.0002 | 0.356 |
| 29 | 4.20 | 0.1542 | 0.4895 | 0.9872 | 0.0002 | 0.325 |
| 30 | 4.22 | 0.1691 | 0.5346 | 1.0782 | 0.0001 | 0.298 |
| 31 | 4.25 | 0.1771 | 0.5471 | 1.0997 | 0.0002 | 0.291 |
| 32 | 4.29 | 0.1330 | 0.4200 | 0.8462 | 0.0001 | 0.379 |
| 33 | 4.39 | 0.1482 | 0.4675 | 0.9428 | 0.0001 | 0.340 |
| 34 | 4.43 | 0.2168 | 0.6752 | 1.3582 | 0.0001 | 0.236 |
| 35 | 4.44 | 0.2214 | 0.6907 | 1.3906 | 0.0001 | 0.230 |
| 36 | 4.60 | 0.1515 | 0.4677 | 0.9401 | 0.0002 | 0.340 |
| 37 | 4.65 | 0.1747 | 0.5456 | 1.0983 | 0.0001 | 0.292 |
| 38 | 4.77 | 0.1961 | 0.6067 | 1.2197 | 0.0001 | 0.262 |
| 39 | 4.86 | 0.1099 | 0.3534 | 0.7136 | 0.0000 | 0.450 |
| 40 | 4.95 | 0.1516 | 0.4681 | 0.9410 | 0.0001 | 0.340 |
| 41 | 5.00 | 0.2677 | 0.8232 | 1.6534 | 0.0001 | 0.193 |
| 42 | 5.06 | 0.1830 | 0.5695 | 1.1472 | 0.0000 | 0.279 |
| 43 | 5.16 | 0.2038 | 0.6255 | 1.2577 | 0.0001 | 0.254 |
| 44 | 5.40 | 0.2727 | 0.8078 | 1.6175 | 0.0000 | 0.197 |
| 45 | 5.55 | 0.1455 | 0.4359 | 0.8730 | 0.0000 | 0.365 |
| 46 | 5.68 | 0.2154 | 0.6359 | 1.2722 | 0.0000 | 0.250 |
| 47 | 5.79 | 0.2286 | 0.6752 | 1.3515 | 0.0000 | 0.236 |
| 48 | 5.88 | 0.3006 | 0.8771 | 1.7517 | 0.0000 | 0.181 |
| 49 | 6.33 | 0.0538 | 0.1570 | 0.3136 | 0.0000 | 1.01 |
| 50 | 6.45 | 0.1047 | 0.2955 | 0.5877 | 0.0000 | 0.539 |
| 51 | 6.57 | 0.3077 | 0.8531 | 1.6926 | 0.0000 | 0.187 |
| 52 | 6.60 | 0.0951 | 0.2765 | 0.5525 | 0.0000 | 0.576 |
| 53 | 6.90 | 0.1433 | 0.4125 | 0.8233 | 0.0000 | 0.386 |
| 54 | 6.90 | 0.1299 | 0.3809 | 0.7618 | 0.0000 | 0.418 |
| 55 | 7.20 | 0.1184 | 0.3343 | 0.6655 | 0.0000 | 0.476 |
| 56 | 7.30 | 0.0684 | 0.2016 | 0.4034 | 0.0000 | 0.790 |
| 57 | 7.40 | 0.0621 | 0.1704 | 0.3384 | 0.0000 | 0.934 |
| 58 | 7.50 | 0.0565 | 0.1555 | 0.3088 | 0.0000 | 1.02 |
| 59 | 7.55 | 0.1015 | 0.2710 | 0.5360 | 0.0000 | 0.587 |
| 60 | 7.58 | 0.1324 | 0.3447 | 0.6795 | 0.0000 | 0.462 |
| 61 | 7.74 | 0.0770 | 0.2054 | 0.4063 | 0.0000 | 0.775 |
| 62 | 7.91 | 0.1563 | 0.4206 | 0.8328 | 0.0000 | 0.378 |
| 63 | 7.99 | 0.0530 | 0.1444 | 0.2868 | 0.0000 | 1.10 |
| 64 | 8.38 | 0.1099 | 0.2944 | 0.5819 | 0.0000 | 0.541 |
| 65 | 8.44 | 0.1625 | 0.4668 | 0.9315 | 0.0000 | 0.341 |
| 66 | 8.56 | 0.0608 | 0.1605 | 0.3167 | 0.0000 | 0.992 |
| 67 | 8.68 | 0.1476 | 0.4167 | 0.8297 | 0.0000 | 0.382 |
| 68 | 8.77 | 0.1241 | 0.3363 | 0.6665 | 0.0000 | 0.473 |
| 69 | 8.85 | 0.1213 | 0.3403 | 0.6780 | 0.0000 | 0.468 |
| 70 | 8.90 | 0.1731 | 0.5046 | 1.0079 | 0.0000 | 0.315 |
| 71 | 9.08 | 0.2064 | 0.5390 | 1.0623 | 0.0000 | 0.295 |
| 72 | 9.30 | 0.2332 | 0.6098 | 1.2017 | 0.0000 | 0.261 |
| 73 | 9.32 | 0.1984 | 0.5394 | 1.0685 | 0.0000 | 0.295 |
| 74 | 9.35 | 0.2494 | 0.6587 | 1.2993 | 0.0000 | 0.242 |
| 75 | 9.82 | 0.2410 | 0.6004 | 1.1755 | 0.0000 | 0.265 |
| 76 | 9.83 | 0.2435 | 0.6018 | 1.1770 | 0.0000 | 0.264 |
| 77 | 10.28 | 0.1915 | 0.4663 | 0.9108 | 0.0000 | 0.341 |
| 78 | 10.40 | 0.1877 | 0.4502 | 0.8775 | 0.0000 | 0.354 |
| 79 | 16.89 | 0.0244 | 0.0783 | 0.1591 | 0.0000 | 2.03 |
| 80 | 16.90 | 0.0382 | 0.1059 | 0.2114 | 0.0000 | 1.50 |
| 81 | 17.03 | 0.0244 | 0.0754 | 0.1528 | 0.0000 | 2.11 |
| 82 | 17.66 | 0.0208 | 0.0533 | 0.1044 | 0.0000 | 2.99 |
| 83 | 17.70 | 0.0253 | 0.0612 | 0.1189 | 0.0000 | 2.60 |
| 84 | 17.78 | 0.0243 | 0.0670 | 0.1326 | 0.0000 | 2.38 |
| 85 | 17.93 | 0.0299 | 0.0762 | 0.1490 | 0.0000 | 2.09 |
| 86 | 18.13 | 0.0161 | 0.0417 | 0.0816 | 0.0000 | 3.81 |
| 87 | 18.17 | 0.0296 | 0.0718 | 0.1389 | 0.0000 | 2.22 |
| 88 | 18.24 | 0.0234 | 0.0608 | 0.1189 | 0.0000 | 2.62 |
| 89 | 18.31 | 0.0290 | 0.0723 | 0.1405 | 0.0000 | 2.20 |
| 90 | 18.69 | 0.0345 | 0.0877 | 0.1708 | 0.0000 | 1.81 |

Over the whole mesh at 300 K, with the branches numbered by frequency and the means weighted by heat capacity:

| Branch | Mean THz | Heat capacity (kJ/(m³ K)) | Mean speed (km/s) | Mean width (THz) | Particle conductivity (mW/(m K)) |
| --- | --- | --- | --- | --- | --- |
| 1 | 0.66 | 27.0 | 1.517 | 0.2010 | 81.0 |
| 2 | 0.86 | 27.8 | 1.112 | 0.1640 | 46.9 |
| 3 | 1.00 | 27.8 | 0.958 | 0.1465 | 32.7 |
| 4 | 1.10 | 27.9 | 0.843 | 0.1523 | 16.1 |
| 5 | 1.24 | 27.9 | 0.764 | 0.2090 | 10.7 |
| 6 | 1.34 | 27.9 | 0.616 | 0.2358 | 4.9 |
| 7 | 1.45 | 27.9 | 0.658 | 0.2427 | 4.0 |
| 8 | 1.55 | 27.8 | 0.674 | 0.2358 | 4.6 |
| 9 | 1.63 | 27.8 | 0.598 | 0.2266 | 3.2 |
| 10 | 1.72 | 27.8 | 0.702 | 0.2435 | 4.5 |
| 11 | 1.80 | 27.8 | 0.712 | 0.2364 | 5.2 |
| 12 | 1.89 | 27.8 | 0.707 | 0.2611 | 4.0 |
| 13 | 1.97 | 27.8 | 0.616 | 0.2743 | 2.9 |
| 14 | 2.05 | 27.7 | 0.542 | 0.2849 | 2.1 |
| 15 | 2.13 | 27.7 | 0.564 | 0.2872 | 2.2 |
| 16 | 2.21 | 27.7 | 0.555 | 0.2892 | 2.1 |
| 17 | 2.29 | 27.7 | 0.521 | 0.3097 | 1.9 |
| 18 | 2.38 | 27.7 | 0.529 | 0.3331 | 1.9 |
| 19 | 2.47 | 27.6 | 0.534 | 0.3510 | 1.9 |
| 20 | 2.56 | 27.6 | 0.716 | 0.3483 | 3.0 |
| 21 | 2.68 | 27.6 | 0.721 | 0.3599 | 2.8 |
| 22 | 2.78 | 27.5 | 0.726 | 0.4243 | 2.7 |
| 23 | 2.88 | 27.5 | 0.636 | 0.4426 | 1.9 |
| 24 | 2.98 | 27.5 | 0.660 | 0.5416 | 1.6 |
| 25 | 3.09 | 27.4 | 0.597 | 0.5613 | 1.4 |
| 26 | 3.25 | 27.4 | 0.645 | 0.4668 | 1.8 |
| 27 | 3.37 | 27.3 | 0.780 | 0.4552 | 2.7 |
| 28 | 3.56 | 27.2 | 0.826 | 0.4794 | 3.0 |
| 29 | 3.68 | 27.2 | 0.744 | 0.4584 | 2.5 |
| 30 | 3.91 | 27.1 | 0.629 | 0.4612 | 1.9 |
| 31 | 4.07 | 27.0 | 0.695 | 0.5004 | 2.1 |
| 32 | 4.18 | 27.0 | 0.492 | 0.5259 | 0.9 |
| 33 | 4.26 | 26.9 | 0.550 | 0.5043 | 1.3 |
| 34 | 4.36 | 26.9 | 0.530 | 0.5067 | 1.0 |
| 35 | 4.44 | 26.8 | 0.509 | 0.4954 | 1.0 |
| 36 | 4.52 | 26.8 | 0.420 | 0.5099 | 0.7 |
| 37 | 4.61 | 26.8 | 0.668 | 0.4993 | 1.7 |
| 38 | 4.71 | 26.7 | 0.598 | 0.5025 | 1.4 |
| 39 | 4.79 | 26.7 | 0.517 | 0.5004 | 1.0 |
| 40 | 4.88 | 26.6 | 0.553 | 0.5105 | 1.1 |
| 41 | 4.97 | 26.6 | 0.499 | 0.5573 | 0.8 |
| 42 | 5.07 | 26.5 | 0.521 | 0.5644 | 1.0 |
| 43 | 5.20 | 26.4 | 0.569 | 0.5758 | 1.0 |
| 44 | 5.29 | 26.4 | 0.498 | 0.5758 | 0.8 |
| 45 | 5.42 | 26.3 | 0.699 | 0.6340 | 1.3 |
| 46 | 5.62 | 26.2 | 0.507 | 0.6978 | 0.7 |
| 47 | 5.82 | 26.0 | 0.527 | 0.7186 | 0.8 |
| 48 | 6.11 | 25.9 | 0.967 | 0.6873 | 3.1 |
| 49 | 6.48 | 25.6 | 0.803 | 0.4563 | 2.3 |
| 50 | 6.62 | 25.5 | 0.503 | 0.3533 | 1.4 |
| 51 | 6.75 | 25.4 | 0.490 | 0.3392 | 1.3 |
| 52 | 6.87 | 25.3 | 0.588 | 0.4467 | 1.3 |
| 53 | 6.95 | 25.3 | 0.501 | 0.4061 | 1.1 |
| 54 | 7.04 | 25.2 | 0.525 | 0.4202 | 1.4 |
| 55 | 7.22 | 25.1 | 0.166 | 0.2539 | 0.2 |
| 56 | 7.31 | 25.0 | 0.227 | 0.2675 | 0.3 |
| 57 | 7.42 | 24.9 | 0.114 | 0.2186 | 0.1 |
| 58 | 7.51 | 24.9 | 0.144 | 0.2441 | 0.1 |
| 59 | 7.61 | 24.8 | 0.146 | 0.2156 | 0.2 |
| 60 | 7.68 | 24.7 | 0.232 | 0.2055 | 0.5 |
| 61 | 7.87 | 24.6 | 0.336 | 0.2557 | 0.7 |
| 62 | 8.01 | 24.5 | 0.209 | 0.3259 | 0.2 |
| 63 | 8.24 | 24.3 | 0.362 | 0.2473 | 1.2 |
| 64 | 8.39 | 24.1 | 0.152 | 0.3030 | 0.1 |
| 65 | 8.50 | 24.0 | 0.298 | 0.3599 | 0.4 |
| 66 | 8.58 | 24.0 | 0.353 | 0.3465 | 0.6 |
| 67 | 8.67 | 23.9 | 0.261 | 0.3714 | 0.3 |
| 68 | 8.76 | 23.8 | 0.265 | 0.3379 | 0.4 |
| 69 | 8.81 | 23.8 | 0.319 | 0.3342 | 0.5 |
| 70 | 8.89 | 23.7 | 0.432 | 0.3978 | 0.7 |
| 71 | 9.02 | 23.6 | 0.490 | 0.4460 | 0.8 |
| 72 | 9.13 | 23.5 | 0.499 | 0.5015 | 0.8 |
| 73 | 9.71 | 23.0 | 0.825 | 0.5210 | 2.1 |
| 74 | 9.85 | 22.8 | 0.805 | 0.5485 | 2.0 |
| 75 | 10.03 | 22.7 | 0.528 | 0.5186 | 0.8 |
| 76 | 10.12 | 22.6 | 0.529 | 0.5182 | 1.2 |
| 77 | 10.28 | 22.4 | 0.735 | 0.4736 | 2.3 |
| 78 | 10.45 | 22.3 | 0.610 | 0.4641 | 1.4 |
| 79 | 16.90 | 15.7 | 0.079 | 0.0920 | 0.1 |
| 80 | 16.92 | 15.7 | 0.074 | 0.0916 | 0.1 |
| 81 | 17.07 | 15.6 | 0.114 | 0.0884 | 0.1 |
| 82 | 17.64 | 15.0 | 0.126 | 0.0681 | 0.2 |
| 83 | 17.74 | 14.9 | 0.212 | 0.0574 | 0.8 |
| 84 | 17.86 | 14.8 | 0.217 | 0.0708 | 0.7 |
| 85 | 17.96 | 14.7 | 0.375 | 0.0594 | 2.2 |
| 86 | 18.10 | 14.5 | 0.268 | 0.0597 | 1.2 |
| 87 | 18.19 | 14.4 | 0.374 | 0.0648 | 2.4 |
| 88 | 18.30 | 14.3 | 0.539 | 0.0681 | 4.5 |
| 89 | 18.46 | 14.2 | 0.654 | 0.0709 | 5.5 |
| 90 | 18.69 | 14.0 | 0.807 | 0.0892 | 6.7 |

The heat capacity comes to 2.21 MJ/(m³ K), and the last column to 0.331 W/(m K). The mean mode moves at 0.55 km/s and has a width of 0.37 THz, against a mean spacing between branches of 19.22/90 = 0.21 THz. Weighted by the particle conductivity, the median speed is 1.72 km/s, the median lifetime 1.5 ps and the median mean free path 2.5 nm.

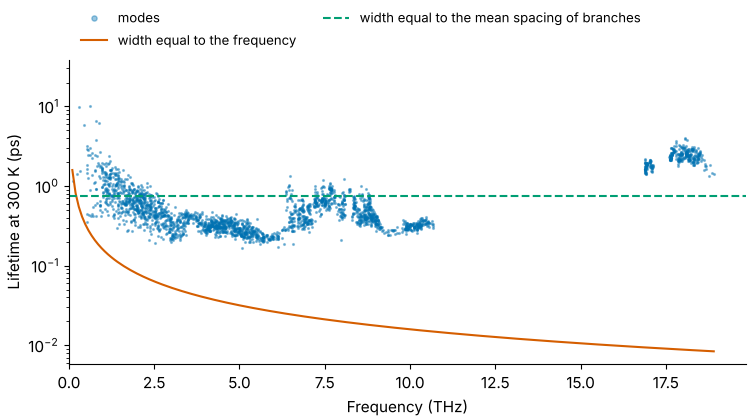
The lifetimes at 300 K of 2,500 modes of S19, picked at random from the mesh's distinct wave vectors. Modes below the dashed line overlap their neighbours, as do some above it where branches crowd. Below the solid line a mode would hardly oscillate, and 1 of those drawn lies there.

#### The conductivity

Conductivities are in W/(m K). x, y and z are the Cartesian axes in which the conventional cell's unit vectors are a = (1.000, 0.000, −0.001), b = (0.024, 1.000, 0.000), c = (0.173, 0.068, 0.983).

| T (K) | xx | yy | zz | yz | xz | xy | Mean as particles | Mean between branches | Mean in total | Width ÷ frequency, capped at 100%, mean by heat capacity |
| --- | --- | --- | --- | --- | --- | --- | --- | --- | --- | --- |
| 50 | 1.838 | 2.337 | 1.679 | −0.108 | 0.255 | 0.015 | 1.816 | 0.135 | 1.951 | 2.0% |
| 100 | 1.232 | 1.234 | 1.040 | −0.050 | 0.130 | −0.015 | 0.884 | 0.285 | 1.169 | 3.9% |
| 150 | 1.059 | 0.951 | 0.887 | −0.034 | 0.094 | −0.021 | 0.606 | 0.359 | 0.966 | 5.4% |
| 200 | 0.970 | 0.826 | 0.815 | −0.027 | 0.078 | −0.023 | 0.470 | 0.400 | 0.870 | 6.8% |
| 300 | 0.869 | 0.709 | 0.739 | −0.020 | 0.061 | −0.024 | 0.331 | 0.442 | 0.772 | 9.6% |
| 400 | 0.808 | 0.654 | 0.693 | −0.017 | 0.054 | −0.023 | 0.255 | 0.463 | 0.719 | 12.4% |
| 500 | 0.767 | 0.624 | 0.661 | −0.015 | 0.049 | −0.022 | 0.208 | 0.476 | 0.684 | 15.3% |
| 600 | 0.737 | 0.606 | 0.636 | −0.014 | 0.045 | −0.021 | 0.175 | 0.485 | 0.660 | 18.1% |
| 750 | 0.705 | 0.589 | 0.608 | −0.013 | 0.042 | −0.019 | 0.141 | 0.493 | 0.634 | 22.4% |
| 900 | 0.681 | 0.580 | 0.586 | −0.012 | 0.040 | −0.018 | 0.118 | 0.497 | 0.616 | 26.7% |

At 300 K the principal values are 0.698, 0.721 and 0.898, and the terms between branches give 57% of the mean. From 300 to 600 K the mean goes as T to the power −0.23, where particles with a classical heat capacity would give −1. The value at 50 K hangs on few modes, and is the least sure.

With the heat capacity C, the mean conductivity gives the diffusivity κ/C, which sets how fast a change of temperature spreads, and the effusivity √(κC), which sets how much heat a surface takes up.

| T (K) | κ (W/(m K)) | C (MJ/(m³ K)) | Diffusivity (mm²/s) | Effusivity (W √s/(m² K)) |
| --- | --- | --- | --- | --- |
| 100 | 1.17 | 1.35 | 0.866 | 1260 |
| 300 | 0.772 | 2.21 | 0.349 | 1310 |
| 600 | 0.660 | 2.43 | 0.272 | 1270 |

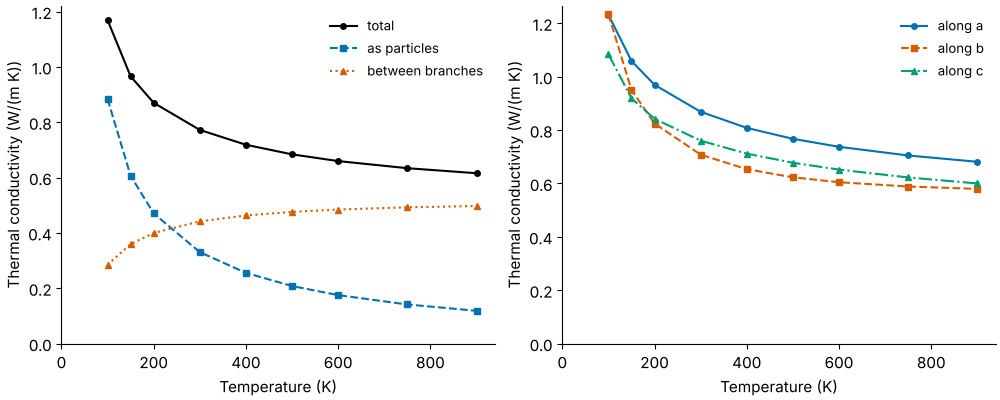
The lattice's thermal conductivity of S19, from the first run (on a mesh, with Lorentzian lines), as the mean over directions with its two parts (left), and in total along the conventional cell's axes (right).

#### Which phonons carry it

| Frequency (THz) | Particle conductivity at 300 K (mW/(m K)) |
| --- | --- |
| 0.00 to 0.96 | 165.4 |
| 0.96 to 1.92 | 52.8 |
| 1.92 to 2.88 | 23.7 |
| 2.88 to 3.84 | 14.3 |
| 3.84 to 4.80 | 12.6 |
| 4.80 to 5.76 | 6.7 |
| 5.76 to 6.72 | 8.3 |
| 6.72 to 7.69 | 5.6 |
| 7.69 to 8.65 | 3.4 |
| 8.65 to 9.61 | 4.9 |
| 9.61 to 10.57 | 8.1 |
| 10.57 to 11.53 | 0.3 |
| 11.53 to 12.49 | 0.0 |
| 12.49 to 13.45 | 0.0 |
| 13.45 to 14.41 | 0.0 |
| 14.41 to 15.37 | 0.0 |
| 15.37 to 16.33 | 0.0 |
| 16.33 to 17.29 | 0.3 |
| 17.29 to 18.25 | 7.2 |
| 18.25 to 19.21 | 17.0 |

| Mean free path up to (nm) | Share of the particle conductivity |
| --- | --- |
| 0.12 | 1.1% |
| 0.24 | 6.9% |
| 0.48 | 20.7% |
| 0.96 | 34.8% |
| 1.9 | 45.4% |
| 3.9 | 56.3% |
| 7.7 | 69.6% |
| 15 | 83.0% |
| 31 | 94.0% |

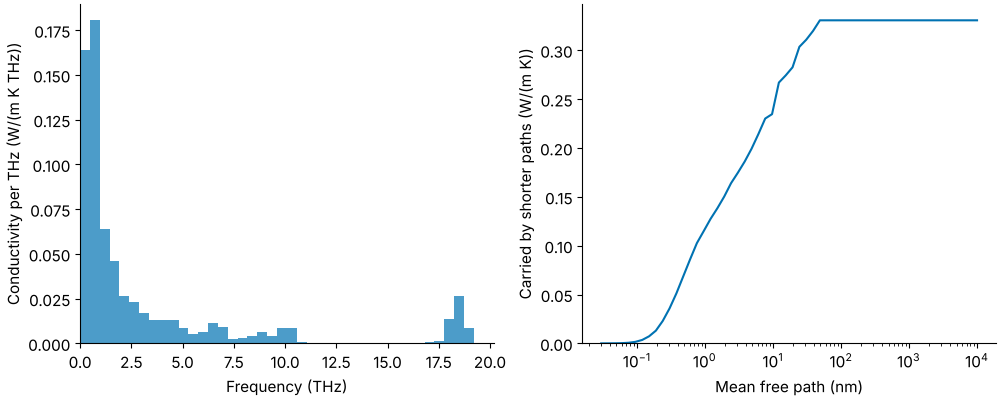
Which phonons of S19 carry the particle part of the conductivity at 300 K, by frequency (left) and accumulated over mean free path (right). Half of it comes from under 1.0 THz, and half from paths shorter than 2.5 nm.

Walls a distance L apart add a rate of about v/L to each mode. This is the mean conductivity with them, taking the terms between branches as unchanged, beside that of an isotopically pure crystal.

| T (K) | Large crystal | L = 10 nm | L = 30 nm | L = 100 nm | L = 1,000 nm | No isotopes |
| --- | --- | --- | --- | --- | --- | --- |
| 100 | 1.17 | 0.707 | 0.861 | 1.01 | 1.15 | 1.17 |
| 300 | 0.772 | 0.676 | 0.721 | 0.752 | 0.770 | 0.772 |
| 600 | 0.660 | 0.626 | 0.644 | 0.654 | 0.659 | 0.660 |

#### Convergence

At 300 K, as means over directions in W/(m K):

| Run | Wave vectors | Range of the constants (Å) | As particles | Between branches | Total |
| --- | --- | --- | --- | --- | --- |
| Main | 200 | 5.53 | 0.331 | 0.442 | 0.772 |
| Coarser mesh | 72 | 5.53 | 0.304 | 0.430 | 0.735 |
| Coarser mesh and shorter range | 72 | 4.53 | 0.374 | 0.426 | 0.799 |

The runs' differences give an error bar on the mean at 300 K. Where the finer mesh gives more, what a mesh misses is taken to go as its spacing.

| Source | Arithmetic | Change (W/(m K)) |
| --- | --- | --- |
| Mesh, carried on to an endless one | (0.772 − 0.735)/(∛(200/72) − 1) | 0.091 |
| Range of the constants | 0.799 − 0.735 | 0.064 |

The root of the sum of their squares is 0.111 W/(m K).

A finite mesh misses the longest sound waves, and relaxation times treat collisions that keep the crystal momentum as if they resisted the flow. Both tend to make the value too low, and leaving out four-phonon scattering and defects makes it too high.

### The polymorph's values

At 300 K the mean is 0.77 ± 0.11 W/(m K). That bar is the mean's alone, and covers the mesh and the range of the third-order constants, but those constants weren't tested against DFT for S19. It doesn't cover the harmonic supercell's size, four-phonon scattering, the shift of frequencies with temperature or defects, which may matter more.

At 300 K S19 conducts 0.869, 0.708 and 0.760 W/(m K) along its conventional axes a, b and c. Half of its particle part comes from mean free paths under 2.5 nm, and grains of 30 nm would bring the mean down to 0.721 W/(m K).

In S19 the modes' widths at 300 K average 10% of their frequencies, counting none as over 100%, and modes wider than their frequency hold 0.0% of the heat capacity. The theory takes the widths to be small, so the value is far rougher than its bar. With the force constants interpolated between the supercell's own wave vectors, S19 has imaginary modes down to 0.39i THz, which are left out of any sum that meets them. At q = (−1/31, −3/31, 8/31) in the conventional cell's reciprocal axes, interpolation gives 0.39i THz, and a supercell that holds that wave vector gives 0.40 THz. So that mode is an artefact of the interpolation. False softness tends to overstate the atoms' thermal motion, and makes other values that hang on the lowest modes less sure. In S19 57% of the rms force at 600 K isn't harmonic, so its values at that temperature and above are rough. For Ba in S19 42% of the rms force isn't harmonic at 300 K, so that element's motion is rough from there. No separate long-range electric term is added to the phonons, so the splitting of longitudinal from transverse optical modes is missing at Γ and rough near it. The values are for a perfect crystal, and assume that the phase survives at each temperature.

The terms between branches here have Lorentzian lines, which overstate the pairs of modes that lie far apart in frequency. A rough test took the modes as damped oscillators instead, with 16 wave vectors, a small supercell and the widths found before. At 300 K it lowers the mean conductivity of S19 by 5%, or 6% in the worst direction. So the values with Lorentzians are probably too high by about that much, which their bars don't cover.

The mesh misses the longest sound waves, which its part of the bar doesn't cover. In other structures that left the conductivity too low as a rule, most of all when cold.



## Powder patterns and thermal motion of polymorph S19

DFT here is VASP in r²SCAN+rVV10.

The phonons here are calculated in the learned interatomic potential that was used for the structure search.

A powder pattern is how a laboratory would recognise the phase. The lines' places follow from the cell by Bragg's law, λ = 2d sin θ, and their strengths from the structure factor F = Σ f·exp(−2π² g·U·g)·exp(2πi g·r), summed over the atoms. Here g is the reciprocal vector of length 1/d, r an atom's place, U its tensor of mean square displacements, and f its scattering strength. For X-rays f starts at the atomic number and falls with sin θ/λ, and for neutrons it's a fixed length, which doesn't grow with the atomic number. Both come from standard tables for neutral, natural atoms. The wavelength is set to λ = 1.5406 Å (copper Kα₁) throughout.

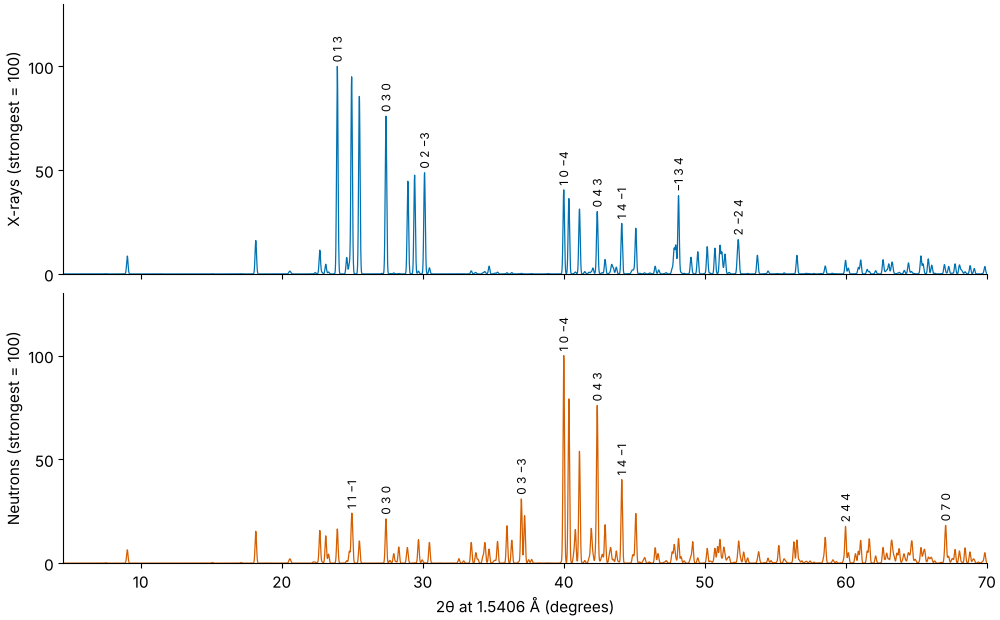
The calculated powder pattern of S19, for X-rays (top) and neutrons (bottom). Lines are given a full width of 0.12°, and some strong peaks are labelled, in the conventional cell of S19, by the reflection that adds the most at their top.

### Polymorph S19

DFT's static cell, in P-1, has a = 4.398, b = 9.689 and c = 11.752 Å, with α = 86.0°, β = 80.2° and γ = 88.8°. The thermal strain comes from the learned potential's phonons in twelve strained cells. To first order it is the elastic compliance times Σ E·γ/V, where E is a mode's energy with its zero-point part, γ its Grüneisen tensor and V the volume. At 300 K that gives −0.22%, 0.96% and 1.67% along a, b and c. The cell then has a = 4.389, b = 9.782 and c = 11.949 Å, with α = 86.2°, β = 79.9° and γ = 88.6°, which is 2.4% larger in volume. The fractional coordinates are left as DFT's.

#### Thermal motion

An atom of mass m has U = Σ E·e·e*/(m·ω²), averaged over the mesh's wave vectors and summed over the branches, where E is a mode's energy with its zero-point part and e the atom's part of its eigenvector. These come from the learned potential's harmonic phonons, on a mesh of 14×6×6. A finite mesh misses a little of the longest waves' motion. At 300 K the distinct sites have the following, in Å², with B = 8π²U for the mean.

| Element and Wyckoff letter | x | y | z | Least U | Middle | Greatest | Mean U | B |
| --- | --- | --- | --- | --- | --- | --- | --- | --- |
| F e | 0.5000 | 0.5000 | 0.0000 | 0.0284 | 0.0327 | 0.0439 | 0.0350 | 2.76 |
| F i | 0.8818 | 0.0595 | 0.9027 | 0.0217 | 0.0329 | 0.0419 | 0.0322 | 2.54 |
| F i | 0.5717 | 0.8061 | 0.9733 | 0.0112 | 0.0205 | 0.0710 | 0.0342 | 2.70 |
| F i | 0.0459 | 0.6266 | 0.8808 | 0.0155 | 0.0171 | 0.0302 | 0.0209 | 1.65 |
| F i | 0.8587 | 0.4981 | 0.3337 | 0.0220 | 0.0306 | 0.0423 | 0.0316 | 2.50 |
| F i | 0.5575 | 0.0628 | 0.2353 | 0.0170 | 0.0271 | 0.0346 | 0.0262 | 2.07 |
| F i | 0.1777 | 0.9352 | 0.4171 | 0.0169 | 0.0265 | 0.0300 | 0.0245 | 1.93 |
| F i | 0.7984 | 0.8056 | 0.3080 | 0.0126 | 0.0270 | 0.0338 | 0.0245 | 1.93 |
| F i | 0.4061 | 0.6299 | 0.2138 | 0.0154 | 0.0205 | 0.0266 | 0.0208 | 1.65 |
| F i | 0.3027 | 0.3685 | 0.4534 | 0.0148 | 0.0193 | 0.0308 | 0.0216 | 1.71 |
| F i | 0.9116 | 0.1930 | 0.3521 | 0.0123 | 0.0253 | 0.0370 | 0.0248 | 1.96 |
| Ba i | 0.9606 | 0.6530 | 0.1004 | 0.0119 | 0.0148 | 0.0175 | 0.0147 | 1.16 |
| Ba i | 0.2534 | 0.6524 | 0.4338 | 0.0111 | 0.0135 | 0.0199 | 0.0148 | 1.17 |
| Ba i | 0.4090 | 0.3484 | 0.2326 | 0.0123 | 0.0133 | 0.0152 | 0.0136 | 1.07 |
| Au d | 0.5000 | 0.0000 | 0.0000 | 0.0096 | 0.0126 | 0.0212 | 0.0145 | 1.14 |
| Au i | 0.8615 | 0.9992 | 0.3289 | 0.0101 | 0.0144 | 0.0204 | 0.0150 | 1.18 |

| T (K) | Mean U of F | Mean U of Ba | Mean U of Au |
| --- | --- | --- | --- |
| 0 | 0.0051 | 0.0016 | 0.0014 |
| 100 | 0.0104 | 0.0050 | 0.0051 |
| 200 | 0.0182 | 0.0097 | 0.0099 |
| 300 | 0.0266 | 0.0144 | 0.0148 |
| 400 | 0.0350 | 0.0191 | 0.0197 |
| 600 | 0.0521 | 0.0286 | 0.0295 |
| 900 | 0.0779 | 0.0429 | 0.0442 |

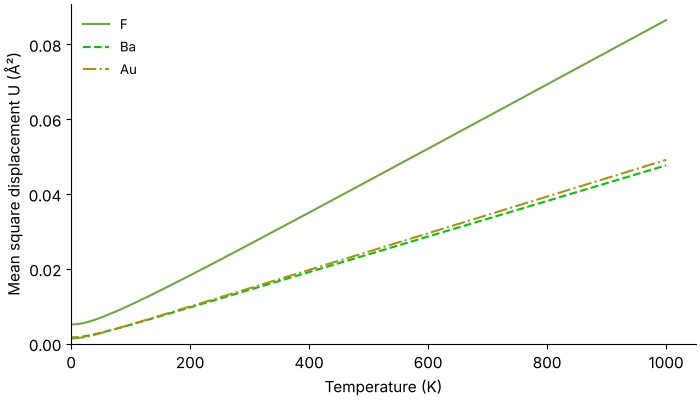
The harmonic mean square displacement along one direction in S19, averaged over directions and over each element's atoms. What remains at 0 K is zero-point motion.

#### The strongest X-ray line, worked through

For 0 1 3, d = 3.7135 Å, so 2θ = 23.94° and sin θ/λ = 0.1346 per Å. Each element's sum is over its atoms in the calculated cell of 30, and holds their phases and thermal factors.

| Element | f (electrons) | Sum, real part | Imaginary part |
| --- | --- | --- | --- |
| F | 7.81 | −2.951 | 0.000 |
| Ba | 48.84 | 5.628 | 0.000 |
| Au | 72.62 | 2.932 | 0.000 |

Adding f times each sum gives |F| = 464.7 electrons. The line's strength is |F|² times the number of equivalent reflections, 2, times the Lorentz and polarisation factor (1 + cos²2θ)/(sin²θ·cos θ) = 43.6. Neutrons have the same form without the factor 1 + cos²2θ.

#### Lines

From 2θ = 3.1° to 70°, 183 distinct reflections reach 1% of the strongest for X-rays or for neutrons. These are the 150 strongest. Reflections that overlap are listed apart.

| h k l | d (Å) | 2θ (°) | Equivalents | X-ray F (electrons) | X-ray strength (strongest = 100) | Neutron F (fm) | Neutron strength (strongest = 100) |
| --- | --- | --- | --- | --- | --- | --- | --- |
| 0 1 0 | 9.7597 | 9.05 | 2 | 50.5 | 8.6 | 8.2 | 6.4 |
| 0 2 0 | 4.8799 | 18.16 | 2 | 139.9 | 16.1 | 25.3 | 15.3 |
| 0 0 3 | 3.9134 | 22.70 | 2 | 148.9 | 11.5 | 31.7 | 15.7 |
| 1 0 −1 | 3.8431 | 23.12 | 2 | 97.0 | 4.7 | 29.6 | 13.2 |
| 1 0 2 | 3.8112 | 23.32 | 2 | 43.8 | 0.9 | 17.1 | 4.3 |
| 0 1 3 | 3.7135 | 23.94 | 2 | 464.7 | 100.0 | 34.2 | 16.4 |
| 1 1 2 | 3.6141 | 24.61 | 2 | 134.3 | 7.9 | 9.3 | 1.1 |
| −1 1 1 | 3.5872 | 24.80 | 2 | 106.1 | 4.8 | 20.7 | 5.6 |
| 1 1 −1 | 3.5646 | 24.96 | 2 | 470.1 | 93.8 | 37.8 | 18.6 |
| 0 1 −3 | 3.5561 | 25.02 | 2 | 73.9 | 2.3 | 27.0 | 9.4 |
| 1 −1 2 | 3.4894 | 25.51 | 2 | 459.4 | 85.6 | 29.3 | 10.7 |
| 0 3 0 | 3.2532 | 27.39 | 2 | 466.9 | 76.0 | 43.0 | 20.1 |
| 1 0 3 | 3.1903 | 27.94 | 2 | 37.7 | 0.5 | 20.9 | 4.6 |
| 0 2 3 | 3.1507 | 28.30 | 2 | 27.2 | 0.2 | 27.6 | 7.8 |
| 1 1 3 | 3.0880 | 28.89 | 2 | 9.5 | 0.0 | 23.6 | 5.4 |
| −1 1 2 | 3.0823 | 28.94 | 2 | 17.9 | 0.1 | 14.7 | 2.1 |
| 1 2 2 | 3.0821 | 28.95 | 2 | 379.1 | 44.6 | 10.3 | 1.0 |
| −1 2 1 | 3.0329 | 29.43 | 2 | 397.8 | 47.4 | 2.9 | 0.1 |
| 1 2 −1 | 3.0057 | 29.70 | 2 | 68.1 | 1.4 | 34.9 | 11.3 |
| 1 −1 3 | 2.9798 | 29.96 | 2 | 0.7 | 0.0 | 13.2 | 1.6 |
| 0 2 −3 | 2.9637 | 30.13 | 2 | 413.9 | 48.7 | 4.4 | 0.2 |
| 1 −2 2 | 2.9309 | 30.47 | 2 | 102.7 | 2.9 | 33.5 | 9.9 |
| 1 2 3 | 2.7474 | 32.57 | 2 | 8.5 | 0.0 | 16.7 | 2.2 |
| 1 0 −3 | 2.6774 | 33.44 | 2 | 81.2 | 1.5 | 36.6 | 10.0 |
| 1 0 4 | 2.6522 | 33.77 | 2 | 52.6 | 0.6 | 26.2 | 5.0 |
| 1 3 1 | 2.6410 | 33.92 | 2 | 4.2 | 0.0 | 15.9 | 1.8 |
| 1 3 0 | 2.6147 | 34.27 | 2 | 52.3 | 0.6 | 21.0 | 3.1 |
| −1 1 3 | 2.6054 | 34.39 | 2 | 65.7 | 0.9 | 31.9 | 7.2 |
| 1 1 4 | 2.6021 | 34.44 | 2 | 35.3 | 0.3 | 22.4 | 3.5 |
| 1 −3 0 | 2.5832 | 34.70 | 2 | 8.3 | 0.0 | 24.9 | 4.3 |
| 0 3 3 | 2.5825 | 34.71 | 2 | 133.8 | 3.7 | 18.9 | 2.5 |
| 1 3 2 | 2.5402 | 35.31 | 2 | 65.1 | 0.9 | 39.4 | 10.5 |
| −1 3 1 | 2.4945 | 35.97 | 2 | 55.2 | 0.6 | 52.6 | 18.0 |
| 1 3 −1 | 2.4718 | 36.32 | 2 | 59.0 | 0.7 | 41.5 | 11.0 |
| 0 3 −3 | 2.4281 | 36.99 | 2 | 38.6 | 0.3 | 70.7 | 30.9 |
| 1 −3 2 | 2.4134 | 37.23 | 2 | 0.2 | 0.0 | 61.1 | 22.8 |
| 1 2 4 | 2.3959 | 37.51 | 2 | 10.0 | 0.0 | 16.5 | 1.6 |
| −1 2 3 | 2.3828 | 37.72 | 2 | 29.3 | 0.1 | 17.3 | 1.8 |
| 1 0 −4 | 2.2521 | 40.00 | 2 | 514.0 | 40.5 | 136.4 | 100.0 |
| 1 0 5 | 2.2328 | 40.36 | 2 | 492.1 | 36.4 | 122.4 | 79.2 |
| −1 1 4 | 2.2147 | 40.71 | 2 | 26.8 | 0.1 | 26.8 | 3.7 |
| 1 1 5 | 2.2085 | 40.83 | 2 | 78.8 | 0.9 | 54.9 | 15.6 |
| 2 0 1 | 2.1937 | 41.12 | 2 | 465.6 | 31.3 | 102.6 | 53.9 |
| 2 0 0 | 2.1602 | 41.78 | 2 | 75.9 | 0.8 | 18.8 | 1.8 |
| 1 4 1 | 2.1558 | 41.87 | 2 | 24.5 | 0.1 | 19.2 | 1.8 |
| 2 0 2 | 2.1525 | 41.94 | 2 | 63.5 | 0.6 | 24.4 | 2.9 |
| 2 1 1 | 2.1516 | 41.96 | 2 | 52.4 | 0.4 | 51.7 | 13.2 |
| 1 −1 5 | 2.1460 | 42.07 | 2 | 143.3 | 2.8 | 28.2 | 3.9 |
| 1 4 0 | 2.1361 | 42.28 | 2 | 57.5 | 0.4 | 33.9 | 5.6 |
| 0 4 3 | 2.1313 | 42.38 | 2 | 469.9 | 29.8 | 123.9 | 74.5 |
| 1 −4 0 | 2.1131 | 42.76 | 2 | 21.9 | 0.1 | 23.2 | 2.6 |
| 1 4 2 | 2.1050 | 42.93 | 2 | 227.1 | 6.8 | 59.6 | 16.8 |
| 2 −1 0 | 2.1035 | 42.96 | 2 | 20.3 | 0.1 | 19.2 | 1.7 |
| 1 −4 1 | 2.0911 | 43.23 | 2 | 49.9 | 0.3 | 27.2 | 3.5 |
| 2 −1 2 | 2.0865 | 43.33 | 2 | 80.3 | 0.8 | 38.0 | 6.7 |
| 1 2 5 | 2.0831 | 43.40 | 2 | 179.6 | 4.1 | 12.9 | 0.8 |
| −1 2 4 | 2.0779 | 43.52 | 2 | 144.9 | 2.7 | 19.5 | 1.8 |
| −1 4 1 | 2.0686 | 43.73 | 2 | 161.7 | 3.3 | 35.7 | 5.8 |
| 1 4 −1 | 2.0513 | 44.11 | 2 | 444.6 | 24.3 | 94.3 | 40.2 |
| 2 2 1 | 2.0194 | 44.85 | 2 | 114.4 | 1.6 | 1.4 | 0.0 |
| 2 1 −1 | 2.0174 | 44.89 | 2 | 13.8 | 0.0 | 28.5 | 3.6 |
| 1 2 −4 | 2.0133 | 44.99 | 2 | 65.8 | 0.5 | 18.9 | 1.6 |
| 1 −4 2 | 2.0082 | 45.11 | 2 | 433.2 | 22.0 | 74.0 | 23.8 |
| 1 −2 5 | 1.9814 | 45.75 | 2 | 42.9 | 0.2 | 22.6 | 2.2 |
| 0 5 0 | 1.9519 | 46.49 | 2 | 184.5 | 3.7 | 42.4 | 7.4 |
| 2 −2 2 | 1.9441 | 46.68 | 2 | 25.9 | 0.1 | 32.2 | 4.2 |
| 0 1 6 | 1.9421 | 46.74 | 2 | 133.0 | 1.9 | 11.2 | 0.5 |
| 2 0 4 | 1.9056 | 47.69 | 2 | 154.8 | 2.5 | 35.8 | 5.1 |
| 1 3 5 | 1.9004 | 47.82 | 2 | 335.0 | 11.5 | 29.3 | 3.4 |
| 2 2 −1 | 1.8997 | 47.84 | 2 | 9.8 | 0.0 | 34.1 | 4.6 |
| 0 1 −6 | 1.8958 | 47.95 | 2 | 360.2 | 13.2 | 22.4 | 2.0 |
| 2 1 4 | 1.8888 | 48.14 | 2 | 345.5 | 12.1 | 29.5 | 3.4 |
| −1 3 4 | 1.8887 | 48.14 | 2 | 359.5 | 13.1 | 40.2 | 6.3 |
| −2 1 2 | 1.8887 | 48.14 | 2 | 352.3 | 12.5 | 23.4 | 2.1 |
| 2 1 −2 | 1.8821 | 48.32 | 2 | 85.2 | 0.7 | 28.0 | 3.0 |
| 0 2 6 | 1.8567 | 49.02 | 2 | 286.7 | 8.0 | 25.2 | 2.4 |
| 2 −1 4 | 1.8523 | 49.15 | 2 | 54.3 | 0.3 | 50.9 | 9.7 |
| 2 3 1 | 1.8398 | 49.50 | 2 | 336.1 | 10.7 | 26.3 | 2.6 |
| 1 3 −4 | 1.8168 | 50.17 | 2 | 377.6 | 13.1 | 44.3 | 7.1 |
| 2 −3 1 | 1.7985 | 50.72 | 2 | 371.5 | 12.4 | 44.5 | 7.1 |
| 0 5 3 | 1.7921 | 50.91 | 2 | 15.5 | 0.0 | 45.6 | 7.3 |
| 1 −3 5 | 1.7867 | 51.08 | 2 | 390.0 | 13.4 | 53.2 | 10.0 |
| 2 2 −2 | 1.7823 | 51.21 | 2 | 339.4 | 10.1 | 22.6 | 1.8 |
| 0 2 −6 | 1.7781 | 51.34 | 2 | 132.2 | 1.5 | 45.1 | 7.1 |
| 1 5 2 | 1.7750 | 51.44 | 2 | 326.7 | 9.3 | 29.0 | 2.9 |
| 2 −3 2 | 1.7665 | 51.71 | 2 | 60.7 | 0.3 | 22.9 | 1.8 |
| −1 5 1 | 1.7469 | 52.33 | 2 | 331.7 | 9.2 | 17.1 | 1.0 |
| 2 −2 4 | 1.7447 | 52.40 | 2 | 373.8 | 11.6 | 53.8 | 9.8 |
| 1 5 −1 | 1.7339 | 52.75 | 2 | 26.3 | 0.1 | 38.4 | 4.9 |
| 0 3 6 | 1.7252 | 53.04 | 2 | 55.5 | 0.2 | 27.5 | 2.5 |
| 0 5 −3 | 1.7046 | 53.73 | 2 | 334.8 | 8.8 | 5.9 | 0.1 |
| 1 −5 2 | 1.7019 | 53.82 | 2 | 51.2 | 0.2 | 40.2 | 5.2 |
| 2 3 4 | 1.6827 | 54.49 | 2 | 136.9 | 1.4 | 27.5 | 2.4 |
| −2 3 2 | 1.6613 | 55.25 | 2 | 43.8 | 0.1 | 52.1 | 8.4 |
| 0 3 −6 | 1.6322 | 56.32 | 2 | 20.1 | 0.0 | 58.5 | 10.3 |
| 0 6 0 | 1.6266 | 56.53 | 2 | 353.7 | 8.8 | 59.2 | 10.5 |
| 2 3 5 | 1.5783 | 58.43 | 2 | 62.9 | 0.3 | 28.0 | 2.2 |
| 0 4 6 | 1.5754 | 58.54 | 2 | 233.3 | 3.5 | 64.0 | 11.6 |
| 2 4 4 | 1.5410 | 59.98 | 2 | 322.6 | 6.4 | 78.3 | 16.8 |
| 0 6 3 | 1.5365 | 60.18 | 2 | 210.6 | 2.7 | 40.7 | 4.5 |
| 1 6 2 | 1.5248 | 60.68 | 2 | 4.7 | 0.0 | 41.0 | 4.5 |
| 1 5 5 | 1.5202 | 60.89 | 2 | 228.4 | 3.1 | 46.3 | 5.7 |
| −2 4 2 | 1.5165 | 61.06 | 2 | 337.4 | 6.7 | 64.1 | 10.9 |
| −1 5 4 | 1.5063 | 61.51 | 2 | 192.5 | 2.2 | 45.8 | 5.5 |
| −1 6 1 | 1.5030 | 61.66 | 2 | 11.4 | 0.0 | 34.0 | 3.0 |
| 2 4 −2 | 1.5029 | 61.67 | 2 | 143.1 | 1.2 | 57.2 | 8.6 |
| 1 6 −1 | 1.4930 | 62.12 | 2 | 166.4 | 1.6 | 36.5 | 3.5 |
| 0 4 −6 | 1.4818 | 62.64 | 2 | 350.7 | 6.9 | 54.2 | 7.5 |
| 2 5 1 | 1.4763 | 62.90 | 2 | 180.9 | 1.8 | 43.0 | 4.7 |
| −1 1 7 | 1.4734 | 63.04 | 2 | 295.3 | 4.8 | 27.5 | 1.9 |
| 0 6 −3 | 1.4698 | 63.21 | 2 | 37.5 | 0.1 | 39.3 | 3.9 |
| 1 0 8 | 1.4698 | 63.21 | 2 | 166.6 | 1.5 | 28.8 | 2.1 |
| 1 −6 2 | 1.4688 | 63.26 | 2 | 139.7 | 1.1 | 41.9 | 4.4 |
| 1 1 8 | 1.4679 | 63.30 | 2 | 284.8 | 4.4 | 25.9 | 1.7 |
| 2 0 −5 | 1.4674 | 63.33 | 2 | 29.7 | 0.0 | 25.3 | 1.6 |
| 2 −4 4 | 1.4655 | 63.42 | 2 | 70.1 | 0.3 | 34.6 | 3.0 |
| 2 4 5 | 1.4614 | 63.62 | 2 | 35.9 | 0.1 | 31.9 | 2.5 |
| 1 3 −6 | 1.4612 | 63.63 | 2 | 10.2 | 0.0 | 26.6 | 1.8 |
| −2 3 4 | 1.4581 | 63.78 | 2 | 0.1 | 0.0 | 38.3 | 3.6 |
| −2 1 5 | 1.4576 | 63.80 | 2 | 107.2 | 0.6 | 30.5 | 2.3 |
| 1 1 −7 | 1.4513 | 64.11 | 2 | 26.4 | 0.0 | 31.2 | 2.4 |
| 2 1 7 | 1.4506 | 64.15 | 2 | 176.0 | 1.6 | 29.2 | 2.1 |
| 1 5 −4 | 1.4457 | 64.39 | 2 | 105.7 | 0.6 | 27.6 | 1.9 |
| 2 1 −5 | 1.4446 | 64.45 | 2 | 306.9 | 4.9 | 36.4 | 3.3 |
| 2 −5 1 | 1.4408 | 64.64 | 2 | 118.5 | 0.7 | 42.8 | 4.5 |
| 3 0 0 | 1.4401 | 64.67 | 2 | 84.1 | 0.4 | 30.3 | 2.2 |
| 1 −1 8 | 1.4392 | 64.72 | 2 | 22.0 | 0.0 | 44.3 | 4.8 |
| 0 5 6 | 1.4273 | 65.32 | 2 | 259.0 | 3.4 | 23.0 | 1.3 |
| 3 1 0 | 1.4273 | 65.33 | 2 | 288.6 | 4.2 | 32.6 | 2.6 |
| 3 1 3 | 1.4271 | 65.34 | 2 | 138.0 | 1.0 | 38.8 | 3.6 |
| 2 −1 7 | 1.4243 | 65.48 | 2 | 297.7 | 4.5 | 31.8 | 2.4 |
| 1 −5 5 | 1.4237 | 65.51 | 2 | 80.7 | 0.3 | 28.8 | 2.0 |
| 3 −1 0 | 1.4221 | 65.59 | 2 | 59.7 | 0.2 | 49.1 | 5.8 |
| 2 2 7 | 1.4173 | 65.85 | 2 | 259.1 | 3.4 | 19.5 | 0.9 |
| −2 2 5 | 1.4172 | 65.85 | 2 | 274.9 | 3.8 | 13.4 | 0.4 |
| −2 5 1 | 1.4166 | 65.88 | 2 | 46.5 | 0.1 | 25.6 | 1.6 |
| 3 −1 3 | 1.4126 | 66.09 | 2 | 288.6 | 4.1 | 27.5 | 1.8 |
| 1 2 −7 | 1.3958 | 66.99 | 2 | 302.4 | 4.4 | 29.1 | 2.0 |
| 0 7 0 | 1.3942 | 67.08 | 2 | 78.0 | 0.3 | 79.0 | 14.5 |
| 2 2 −5 | 1.3935 | 67.12 | 2 | 72.8 | 0.3 | 42.0 | 4.1 |
| 3 2 3 | 1.3902 | 67.30 | 2 | 271.0 | 3.5 | 34.4 | 2.7 |
| 1 −2 8 | 1.3820 | 67.75 | 2 | 318.7 | 4.8 | 52.8 | 6.4 |
| 3 −2 0 | 1.3765 | 68.06 | 2 | 301.8 | 4.2 | 49.7 | 5.6 |
| 1 3 8 | 1.3744 | 68.17 | 2 | 183.9 | 1.6 | 5.1 | 0.1 |
| 2 −2 7 | 1.3694 | 68.46 | 2 | 147.0 | 1.0 | 55.9 | 7.1 |
| 3 −2 3 | 1.3637 | 68.79 | 2 | 93.7 | 0.4 | 39.3 | 3.5 |
| 2 5 −2 | 1.3631 | 68.82 | 2 | 283.8 | 3.7 | 31.7 | 2.3 |
| 1 6 5 | 1.3581 | 69.11 | 2 | 241.1 | 2.6 | 23.8 | 1.3 |
| 3 0 −2 | 1.3454 | 69.86 | 2 | 76.7 | 0.3 | 30.1 | 2.0 |
| −1 6 4 | 1.3454 | 69.86 | 2 | 268.2 | 3.2 | 36.5 | 2.9 |

### Limits

As a test, six supercells were drawn from the harmonic phonons' own distribution of displacements, with zero-point motion. This is the rms force that the harmonic constants miss in them, as a share of the whole, at the first of 100, 300 and 600 K where it passes 40%. A large share need not shift an element's mean frequency much.

| T (K) | All atoms of S19 | F | Ba | Au |
| --- | --- | --- | --- | --- |
| 300 | 32% | 34% | 42% | 22% |
| 600 | 57% | 58% | 71% | 33% |

Texture, absorption, anomalous scattering and diffuse scattering are left out. With the force constants interpolated between the supercell's own wave vectors, S19 has imaginary modes down to 0.39i THz, which are left out of any sum that meets them. At q = (−1/31, −3/31, 8/31) in the conventional cell's reciprocal axes, interpolation gives 0.39i THz, and a supercell that holds that wave vector gives 0.40 THz. So that mode is an artefact of the interpolation. False softness tends to overstate the atoms' thermal motion, and makes other values that hang on the lowest modes less sure. In S19 57% of the rms force at 600 K isn't harmonic, so its values at that temperature and above are rough. For Ba in S19 42% of the rms force isn't harmonic at 300 K, so that element's motion is rough from there. No separate long-range electric term is added to the phonons, so the splitting of longitudinal from transverse optical modes is missing at Γ and rough near it.
